# Simulated properties of Lu9Nb2Tl, polymorph F3

Lu9Nb2Tl is treated as an alloy, with no charges. A structure search gave the polymorphs and their orderings their names. “The learned potential” is the interatomic potential of that search. PET-MAD and PET-OMat are open learned potentials, and are named wherever they're used. Our DFT code, like VASP, is a plane-wave DFT code. These logs supplement a report on the compound, whose other calculations supply the inputs that aren't derived here.

F3-1, one ordering of polymorph F3, as partly relaxed in r²SCAN+rVV10 with no U, in fractional coordinates:
Pm; a 4.789, b 4.788, c 54.788, α 90.0, β 90.0, γ 90.0
Lu 1b 0.251 0.500 0.790
Lu 1a 0.250 0.000 0.923
Lu 1a 0.249 0.000 0.389
Lu 1b 0.250 0.500 0.079
Lu 1a 0.251 0.000 0.836
Lu 1a 0.250 0.000 0.123
Lu 1a 0.251 0.000 0.746
Lu 1b 0.250 0.500 0.166
Lu 1b 0.249 0.500 0.519
Lu 1a 0.250 0.000 0.655
Lu 1a 0.249 0.000 0.209
Lu 1b 0.249 0.500 0.432
Lu 1a 0.249 0.000 0.564
Lu 1b 0.250 0.500 0.700
Lu 1b 0.250 0.500 0.256
Lu 1a 0.249 0.000 0.476
Lu 1b 0.250 0.500 0.610
Lu 1b 0.249 0.500 0.343
Lu 1a 0.751 0.000 0.792
Lu 1b 0.750 0.500 0.923
Lu 1b 0.749 0.500 0.386
Lu 1a 0.750 0.000 0.079
Lu 1b 0.751 0.500 0.836
Lu 1a 0.751 0.000 0.879
Lu 1b 0.751 0.500 0.746
Lu 1a 0.750 0.000 0.166
Lu 1b 0.750 0.500 0.299
Lu 1a 0.749 0.000 0.519
Lu 1b 0.750 0.500 0.655
Lu 1b 0.749 0.500 0.212
Lu 1a 0.749 0.000 0.432
Lu 1b 0.749 0.500 0.565
Lu 1a 0.750 0.000 0.700
Lu 1a 0.750 0.000 0.256
Lu 1a 0.750 0.000 0.610
Lu 1a 0.749 0.000 0.343
Nb 1b 0.250 0.500 0.959
Nb 1b 0.250 0.500 0.016
Nb 1a 0.250 0.000 0.986
Nb 1a 0.250 0.000 0.044
Nb 1a 0.750 0.000 0.958
Nb 1a 0.750 0.000 0.016
Nb 1b 0.750 0.500 0.986
Nb 1b 0.750 0.500 0.042
Tl 1b 0.251 0.500 0.879
Tl 1a 0.250 0.000 0.299
Tl 1b 0.750 0.500 0.123
Tl 1b 0.749 0.500 0.476
Lu has 12 or 13 neighbours at 3.07–3.49 Å; Nb has 9 to 13 neighbours at 2.80–3.46 Å (uncounted ones from 3.39); Tl has 12 neighbours at 3.37–3.39 Å.

F3-153, an ordering of polymorph F3, as calculated in r²SCAN+rVV10 with no U, in fractional coordinates:
Pmm2; a 4.790, b 4.793, c 54.931, α 90.0, β 90.0, γ 90.0
Lu 1d 0.500 0.500 0.212
Lu 1c 0.500 0.000 0.078
Lu 1d 0.500 0.500 0.922
Lu 1c 0.500 0.000 0.168
Lu 1d 0.500 0.500 0.124
Lu 1c 0.500 0.000 0.256
Lu 1d 0.500 0.500 0.832
Lu 1c 0.500 0.000 0.699
Lu 1d 0.500 0.500 0.477
Lu 1c 0.500 0.000 0.788
Lu 1d 0.500 0.500 0.566
Lu 1c 0.500 0.000 0.433
Lu 1d 0.500 0.500 0.301
Lu 1c 0.500 0.000 0.522
Lu 1d 0.500 0.500 0.389
Lu 1d 0.500 0.500 0.655
Lu 1a 0.000 0.000 0.212
Lu 1b 0.000 0.500 0.078
Lu 1b 0.000 0.500 0.611
Lu 1a 0.000 0.000 0.922
Lu 1b 0.000 0.500 0.168
Lu 1b 0.000 0.500 0.876
Lu 1a 0.000 0.000 0.124
Lu 1b 0.000 0.500 0.256
Lu 1a 0.000 0.000 0.832
Lu 1b 0.000 0.500 0.700
Lu 1a 0.000 0.000 0.477
Lu 1b 0.000 0.500 0.345
Lu 1b 0.000 0.500 0.788
Lu 1a 0.000 0.000 0.566
Lu 1b 0.000 0.500 0.433
Lu 1a 0.000 0.000 0.301
Lu 1a 0.000 0.000 0.744
Lu 1b 0.000 0.500 0.522
Lu 1a 0.000 0.000 0.389
Lu 1a 0.000 0.000 0.655
Nb 1d 0.500 0.500 0.042
Nb 1d 0.500 0.500 0.985
Nb 1c 0.500 0.000 0.015
Nb 1c 0.500 0.000 0.958
Nb 1a 0.000 0.000 0.042
Nb 1a 0.000 0.000 0.985
Nb 1b 0.000 0.500 0.015
Nb 1b 0.000 0.500 0.958
Tl 1c 0.500 0.000 0.611
Tl 1c 0.500 0.000 0.876
Tl 1c 0.500 0.000 0.345
Tl 1d 0.500 0.500 0.744
Lu has 12 or 13 neighbours at 3.10–3.49 Å; Nb has 9 or 10 neighbours at 2.82–3.47 Å (uncounted ones from 3.39); Tl has 12 neighbours at 3.39–3.49 Å.

A calculation below may use another cell or other axes, or relax the structure again.

## Charges and bonding of Lu9Nb2Tl in polymorph F3

Values are weighted means over 3 orderings of this polymorph, ordering F3-1 (Pmm2) (77%), ordering F3-153 (Pmm2) (21%) and ordering F3-361 (Pmm2) (2%), which together stand for 100% of its weight at 300 K. Each one's share includes the orderings that it stands for, which have no DFT of their own.

Bader's analysis divides space at the surfaces across which the electron density has no gradient, so that each nucleus has a basin. The basins were found in the density of all electrons, rebuilt from the projector-augmented waves, with the weights of Yu and Trinkle in critic2. The smooth valence density was then added up in them, since a grid can't resolve the cusps at the nuclei.

### Ordering F3-1 (Pmm2)

The cell has 48 atoms, and these vectors in Å, which fix the axes x, y and z and all fractional coordinates: a₁ = (0.0000, -4.7878, 0.0000); a₂ = (-4.7887, 0.0000, 0.0000); a₃ = (0.0004, 0.0000, -54.7880). The density is that of r²SCAN+rVV10 in VASP at 600 eV, on a 7×7×1 mesh of k-points, and is tabulated on a grid of 80×80×960 points.

```
       N       E                     dE             d eps       ncg     rms          rms(c)
DAV:   1    -0.244785404219E+04   -0.24479E+04   -0.17724E+03 28952   0.161E+02    0.181E+02
DAV:   2    -0.227668648281E+04    0.17117E+03   -0.40728E+03 27200   0.451E+02    0.151E+02
DAV:   3    -0.203371166751E+04    0.24297E+03   -0.32107E+03 30448   0.120E+02    0.861E+01
DAV:   4    -0.175596755418E+04    0.27774E+03   -0.14621E+03 27272   0.136E+02    0.374E+01
DAV:   5    -0.176034588165E+04   -0.43783E+01   -0.68807E+02 27496   0.531E+01    0.275E+01
DAV:   6    -0.177241862579E+04   -0.12073E+02   -0.21416E+02 26064   0.309E+01    0.252E+01
DAV:   7    -0.177343564663E+04   -0.10170E+01   -0.88718E+01 26200   0.198E+01    0.230E+01
DAV:   8    -0.177703721428E+04   -0.36016E+01   -0.28149E+01 31408   0.779E+00    0.232E+01
DAV:   9    -0.177882116023E+04   -0.17839E+01   -0.62472E+00 34792   0.377E+00    0.236E+01
DAV:  10    -0.178387003313E+04   -0.50489E+01   -0.56056E+00 26400   0.638E+00    0.238E+01
DAV:  11    -0.178180587293E+04    0.20642E+01   -0.30592E+00 25160   0.772E+00    0.232E+01
DAV:  12    -0.178016534187E+04    0.16405E+01   -0.11661E+00 26160   0.286E+00    0.230E+01
DAV:  13    -0.177844450337E+04    0.17208E+01   -0.16914E+00 26720   0.554E+00    0.246E+01
DAV:  14    -0.177610075713E+04    0.23437E+01   -0.20846E+00 26216   0.489E+00    0.281E+01
DAV:  15    -0.177780420346E+04   -0.17034E+01   -0.15692E+00 24408   0.422E+00    0.257E+01
DAV:  16    -0.178148078203E+04   -0.36766E+01   -0.11210E+01 25624   0.121E+01    0.384E+01
DAV:  17    -0.178050248804E+04    0.97829E+00   -0.53029E+00 27752   0.751E+00    0.345E+01
DAV:  18    -0.177817961544E+04    0.23229E+01   -0.66529E+00 26296   0.128E+01    0.462E+01
DAV:  19    -0.180138417466E+04   -0.23205E+02   -0.85673E+01 25816   0.297E+01    0.111E+02
DAV:  20    -0.180705800615E+04   -0.56738E+01   -0.14725E+01 27288   0.895E+00    0.132E+02
DAV:  21    -0.181035286226E+04   -0.32949E+01   -0.27789E+00 31496   0.326E+00    0.134E+02
DAV:  22    -0.180792260903E+04    0.24303E+01   -0.86525E-01 27760   0.225E+00    0.138E+02
DAV:  23    -0.179830430621E+04    0.96183E+01   -0.19927E+00 25656   0.313E+00    0.128E+02
DAV:  24    -0.177375867301E+04    0.24546E+02   -0.22594E+01 24472   0.927E+00    0.101E+02
DAV:  25    -0.176667720534E+04    0.70815E+01   -0.17677E+01 27952   0.739E+00    0.680E+01
DAV:  26    -0.176544957694E+04    0.12276E+01   -0.26908E+00 27464   0.361E+00    0.602E+01
DAV:  27    -0.176330726452E+04    0.21423E+01   -0.54734E+00 26112   0.736E+00    0.529E+01
DAV:  28    -0.176367610682E+04   -0.36884E+00   -0.86966E+00 26704   0.810E+00    0.406E+01
DAV:  29    -0.176362443062E+04    0.51676E-01   -0.14157E+00 27304   0.292E+00    0.342E+01
DAV:  30    -0.176356343273E+04    0.60998E-01   -0.23623E-01 32024   0.961E-01    0.347E+01
DAV:  31    -0.176346697866E+04    0.96454E-01   -0.20276E-01 24872   0.203E+00    0.335E+01
DAV:  32    -0.176330516931E+04    0.16181E+00   -0.11891E-01 25760   0.145E+00    0.342E+01
DAV:  33    -0.176437465990E+04   -0.10695E+01   -0.30313E+00 23784   0.520E+00    0.326E+01
DAV:  34    -0.176473449202E+04   -0.35983E+00   -0.27164E+00 26080   0.627E+00    0.345E+01
DAV:  35    -0.176257928749E+04    0.21552E+01   -0.52962E+00 24272   0.796E+00    0.301E+01
DAV:  36    -0.176281121604E+04   -0.23193E+00   -0.11942E+01 26280   0.121E+01    0.427E+01
DAV:  37    -0.176334417834E+04   -0.53296E+00   -0.22869E+00 27456   0.357E+00    0.574E+01
DAV:  38    -0.176360352315E+04   -0.25934E+00   -0.46276E-01 29792   0.147E+00    0.600E+01
DAV:  39    -0.176345488595E+04    0.14864E+00   -0.90285E-02 29600   0.934E-01    0.624E+01
DAV:  40    -0.176400070254E+04   -0.54582E+00   -0.32237E-01 24296   0.199E+00    0.665E+01
DAV:  41    -0.176382160257E+04    0.17910E+00   -0.15282E-01 26848   0.171E+00    0.740E+01
DAV:  42    -0.176315027998E+04    0.67132E+00   -0.34181E-01 24424   0.205E+00    0.637E+01
DAV:  43    -0.176253566671E+04    0.61461E+00   -0.57814E-01 26664   0.228E+00    0.558E+01
DAV:  44    -0.176235940334E+04    0.17626E+00   -0.34247E-01 27320   0.248E+00    0.490E+01
DAV:  45    -0.176205355441E+04    0.30585E+00   -0.36372E-01 28256   0.149E+00    0.465E+01
DAV:  46    -0.176213008096E+04   -0.76527E-01   -0.11542E-01 28408   0.118E+00    0.395E+01
DAV:  47    -0.176158932818E+04    0.54075E+00   -0.11825E+00 25392   0.382E+00    0.294E+01
DAV:  48    -0.176149299860E+04    0.96330E-01   -0.13769E+00 27080   0.375E+00    0.179E+01
DAV:  49    -0.176150307965E+04   -0.10081E-01   -0.37048E-01 28368   0.283E+00    0.978E+00
DAV:  50    -0.176150922658E+04   -0.61469E-02   -0.13003E-01 25800   0.155E+00    0.632E+00
DAV:  51    -0.176156657953E+04   -0.57353E-01   -0.15278E-01 26552   0.292E+00    0.591E+00
DAV:  52    -0.176143055709E+04    0.13602E+00   -0.75367E-01 22720   0.425E+00    0.319E+00
DAV:  53    -0.176144273914E+04   -0.12182E-01   -0.15915E-01 26944   0.167E+00    0.221E+00
DAV:  54    -0.176144031705E+04    0.24221E-02   -0.43692E-02 24776   0.899E-01    0.277E+00
DAV:  55    -0.176143981376E+04    0.50329E-03   -0.23230E-02 25504   0.814E-01    0.254E+00
DAV:  56    -0.176144132198E+04   -0.15082E-02   -0.93218E-03 25912   0.548E-01    0.251E+00
DAV:  57    -0.176144243627E+04   -0.11143E-02   -0.78030E-03 25360   0.633E-01    0.291E+00
DAV:  58    -0.176143865431E+04    0.37820E-02   -0.98945E-03 25856   0.890E-01    0.274E+00
DAV:  59    -0.176143934770E+04   -0.69339E-03   -0.43929E-03 27472   0.275E-01    0.289E+00
DAV:  60    -0.176143933642E+04    0.11277E-04   -0.21065E-03 24456   0.173E-01    0.275E+00
DAV:  61    -0.176143944141E+04   -0.10499E-03   -0.71222E-04 22472   0.167E-01    0.260E+00
DAV:  62    -0.176144078538E+04   -0.13440E-02   -0.39175E-03 25752   0.666E-01    0.232E+00
DAV:  63    -0.176143989777E+04    0.88761E-03   -0.13794E-03 25120   0.269E-01    0.196E+00
DAV:  64    -0.176144011488E+04   -0.21711E-03   -0.49753E-04 22968   0.170E-01    0.164E+00
DAV:  65    -0.176144008089E+04    0.33989E-04   -0.43677E-04 20952   0.938E-02    0.144E+00
DAV:  66    -0.176143998445E+04    0.96442E-04   -0.14614E-04 14664   0.756E-02    0.134E+00
DAV:  67    -0.176143950172E+04    0.48272E-03   -0.43425E-04 22032   0.240E-01    0.118E+00
DAV:  68    -0.176143944765E+04    0.54071E-04   -0.25083E-04 21512   0.121E-01    0.114E+00
DAV:  69    -0.176143893850E+04    0.50915E-03   -0.54724E-04 25800   0.396E-01    0.939E-01
DAV:  70    -0.176143871481E+04    0.22369E-03   -0.10604E-03 28024   0.418E-01    0.688E-01
DAV:  71    -0.176143878455E+04   -0.69742E-04   -0.56229E-04 24184   0.121E-01    0.590E-01
DAV:  72    -0.176143883526E+04   -0.50710E-04   -0.38315E-04 22472   0.250E-01    0.513E-01
DAV:  73    -0.176143884140E+04   -0.61389E-05   -0.39879E-04 19736   0.916E-02    0.425E-01
DAV:  74    -0.176143882859E+04    0.12807E-04   -0.83750E-05 13608   0.739E-02
   1 F= -.17614388E+04 E0= -.17613054E+04  d E =-.266873E+00
```

This is critic2's table, with the atoms in order of atomic number. Volumes are in bohr³, each of 0.14818 Å³. The last column has the valence electrons in each basin, and the columns cp, ncp and mult, which label the sites, aren't used. Nor are Pop and Lap, the sums of the whole density and its Laplacian, which the cusps spoil.

```
* Integrated atomic properties
# Integrable properties 1 to 4
# Id   cp   ncp   Name  Z   mult     Volume            Pop             Lap          electrons
  1    1    1      Nb   41  --   1.54152606E+02  4.78189111E+01 -7.86796232E-01  1.35972795E+01
  2    2    2      Nb   41  --   1.22107383E+02  5.22765698E+01 -1.00021223E+00  1.29441304E+01
  3    3    3      Nb   41  --   1.23302676E+02  5.40487282E+01  1.05706273E+00  1.29690394E+01
  4    4    4      Nb   41  --   1.59410888E+02  5.51956155E+01 -2.72081547E+00  1.37119735E+01
  5    5    5      Nb   41  --   1.59163932E+02  4.30406930E+01 -6.80316965E-01  1.37079426E+01
  6    6    6      Nb   41  --   1.23253826E+02  4.30289397E+01  3.60727198E-02  1.29671694E+01
  7    7    7      Nb   41  --   1.22100378E+02  4.34853340E+01 -1.32836060E+00  1.29442196E+01
  8    8    8      Nb   41  --   1.54239132E+02  4.31559209E+01  8.91599821E-03  1.35982226E+01
  9    9    9      Lu   71  --   1.90938100E+02  8.22754688E+01 -1.72310735E+00  2.50071366E+01
  10   10   10     Lu   71  --   1.30268737E+02  7.25250730E+01  9.87888613E-01  2.40641020E+01
  11   11   11     Lu   71  --   1.76956264E+02  7.98116604E+01  3.50947813E+00  2.47724202E+01
  12   12   12     Lu   71  --   1.30347344E+02  7.41091437E+01  2.21516970E-02  2.40651922E+01
  13   13   13     Lu   71  --   1.69709205E+02  7.11165611E+01 -4.80142190E-01  2.46039363E+01
  14   14   14     Lu   71  --   1.64555331E+02  9.22361624E+01 -2.59808744E+00  2.44153442E+01
  15   15   15     Lu   71  --   1.90104879E+02  9.19398477E+01  6.51593946E-01  2.49555506E+01
  16   16   16     Lu   71  --   1.70369890E+02  7.40371864E+01  5.87125730E-01  2.46008166E+01
  17   17   17     Lu   71  --   1.72282981E+02  7.14457741E+01 -2.52384078E+00  2.46363261E+01
  18   18   18     Lu   71  --   1.90315274E+02  3.07279192E+02  1.34732641E+01  2.49679516E+01
  19   19   19     Lu   71  --   1.77175222E+02  1.39000002E+02  7.02480618E+00  2.47728435E+01
  20   20   20     Lu   71  --   1.71902410E+02  1.52092859E+02 -2.98026107E+00  2.46214623E+01
  21   21   21     Lu   71  --   1.81653618E+02  2.49260257E+02  1.89368318E+01  2.48256895E+01
  22   22   22     Lu   71  --   1.88723952E+02  7.09892371E+01 -3.36754825E+00  2.49421980E+01
  23   23   23     Lu   71  --   1.71599467E+02  7.07410219E+01 -3.30754854E-01  2.46157889E+01
  24   24   24     Lu   71  --   1.71999419E+02  9.37279471E+01 -1.36256877E+01  2.45679130E+01
  25   25   25     Lu   71  --   1.90474051E+02  7.16290267E+01  2.30796078E-01  2.49571223E+01
  26   26   26     Lu   71  --   1.71458943E+02  2.08388646E+02  9.91106648E-01  2.46143103E+01
  27   27   27     Lu   71  --   1.81328153E+02  9.27112483E+01  2.76430867E+00  2.48257541E+01
  28   28   28     Lu   71  --   1.30189671E+02  7.55137690E+01  1.12906641E+00  2.40645482E+01
  29   29   29     Lu   71  --   1.76906332E+02  8.32012245E+01  3.15866018E+00  2.47710083E+01
  30   30   30     Lu   71  --   1.30411445E+02  7.78949428E+01  3.95422346E-01  2.40644362E+01
  31   31   31     Lu   71  --   1.70672859E+02  7.12550449E+01 -8.62359355E-01  2.46224933E+01
  32   32   32     Lu   71  --   1.64414413E+02  7.46148216E+01 -2.07338425E+00  2.44146924E+01
  33   33   33     Lu   71  --   1.90209334E+02  9.58956686E+01  7.99801050E-01  2.49567039E+01
  34   34   34     Lu   71  --   1.70203371E+02  7.46490430E+01  6.09041165E-01  2.45974258E+01
  35   35   35     Lu   71  --   1.72168258E+02  8.42938374E+01 -8.34966642E-01  2.45775021E+01
  36   36   36     Lu   71  --   1.72168184E+02  7.14683552E+01 -2.49950224E+00  2.46343256E+01
  37   37   37     Lu   71  --   1.88783752E+02  8.37524392E+01 -8.95307788E+00  2.49419886E+01
  38   38   38     Lu   71  --   1.77171695E+02  7.08457531E+01 -1.88713439E-02  2.47751777E+01
  39   39   39     Lu   71  --   1.71863328E+02  1.41321651E+02 -3.13944838E+00  2.46206758E+01
  40   40   40     Lu   71  --   1.90978519E+02  7.29443717E+01 -6.87995079E-01  2.49995712E+01
  41   41   41     Lu   71  --   1.90284787E+02  7.41971859E+01 -3.56878680E+00  2.49684501E+01
  42   42   42     Lu   71  --   1.71632273E+02  7.07396833E+01 -4.79499711E-01  2.46163762E+01
  43   43   43     Lu   71  --   1.90372227E+02  7.16293864E+01  2.72849480E-01  2.49560150E+01
  44   44   44     Lu   71  --   1.71665063E+02  2.12243798E+02  1.33349281E+00  2.46181811E+01
  45   45   45     Tl   81  --   2.68844128E+02  2.06106842E+02  3.91632019E+00  1.70940853E+01
  46   46   46     Tl   81  --   2.70286371E+02  1.00707531E+02 -4.96971064E+00  1.71214932E+01
  47   47   47     Tl   81  --   2.69706212E+02  8.47720721E+01  1.15262470E-01  1.71007974E+01
  48   48   48     Tl   81  --   2.70051713E+02  1.01236243E+02 -5.26520341E-02  1.71161714E+01
  49    --   --    ??   --  --   1.83597579E+00  3.52202028E-02  7.05204677E-04  3.52179364E-02
  50    --   --    ??   --  --   1.83597579E+00  3.52202028E-02  7.05205074E-04  3.52179364E-02
  51    --   --    ??   --  --   1.49367676E+00  2.86691361E-02  1.06508127E-03  2.86671677E-02
  52    --   --    ??   --  --   1.49367676E+00  2.86691361E-02  1.06508098E-03  2.86671677E-02
  53    --   --    ??   --  --   1.77011655E+00  3.38975239E-02  1.00778620E-02  3.38985494E-02
  54    --   --    ??   --  --   1.77011655E+00  3.38975239E-02  1.00778619E-02  3.38985494E-02
  55    --   --    ??   --  --   1.10978287E+00  2.12711238E-02  9.93763608E-03  2.12718512E-02
  56    --   --    ??   --  --   1.10978287E+00  2.12711237E-02  9.93763594E-03  2.12718511E-02
  57    --   --    ??   --  --   1.88389161E+00  3.57579305E-02  4.36835899E-03  3.57586437E-02
  58    --   --    ??   --  --   1.88389160E+00  3.57579304E-02  4.36835903E-03  3.57586437E-02
  59    --   --    ??   --  --   1.91349003E+00  3.63204280E-02  5.28539323E-03  3.63214147E-02
  60    --   --    ??   --  --   1.91349003E+00  3.63204280E-02  5.28539322E-03  3.63214147E-02
  61    --   --    ??   --  --   1.82159594E+00  3.45997902E-02  1.05691943E-02  3.45956686E-02
  62    --   --    ??   --  --   1.82159594E+00  3.45997902E-02  1.05691945E-02  3.45956685E-02
  63    --   --    ??   --  --   1.96445222E+00  3.73137273E-02  3.17089475E-02  3.73167847E-02
  64    --   --    ??   --  --   1.96445222E+00  3.73137273E-02  3.17089475E-02  3.73167847E-02
  65    --   --    ??   --  --   1.81558246E+00  3.44796656E-02  1.06222253E-02  3.44754488E-02
  66    --   --    ??   --  --   1.81558246E+00  3.44796656E-02  1.06222254E-02  3.44754488E-02
  67    --   --    ??   --  --   1.95419386E+00  3.71079880E-02  2.99805119E-02  3.71110478E-02
  68    --   --    ??   --  --   1.95419386E+00  3.71079880E-02  2.99805117E-02  3.71110478E-02
  69    --   --    ??   --  --   2.08041340E+00  3.94332313E-02  8.68433042E-03  3.94331013E-02
  70    --   --    ??   --  --   2.08041340E+00  3.94332313E-02  8.68433057E-03  3.94331013E-02
  71    --   --    ??   --  --   2.06672673E+00  3.91683921E-02  9.43170336E-03  3.91685775E-02
  72    --   --    ??   --  --   2.06672673E+00  3.91683921E-02  9.43170337E-03  3.91685775E-02
  73    --   --    ??   --  --   1.23734633E+00  2.27518891E-02 -2.33836643E-03  2.27488057E-02
  74    --   --    ??   --  --   1.23734633E+00  2.27518891E-02 -2.33836638E-03  2.27488057E-02
  75    --   --    ??   --  --   1.22376175E+00  2.25077317E-02  1.56834948E-03  2.25103176E-02
  76    --   --    ??   --  --   1.22376175E+00  2.25077317E-02  1.56834945E-03  2.25103177E-02
  77    --   --    ??   --  --   1.23304002E+00  2.26720850E-02 -2.37186524E-03  2.26691621E-02
  78    --   --    ??   --  --   1.23304002E+00  2.26720850E-02 -2.37186528E-03  2.26691621E-02
  79    --   --    ??   --  --   1.22287691E+00  2.24904760E-02  1.68691002E-03  2.24930093E-02
  80    --   --    ??   --  --   1.22287691E+00  2.24904760E-02  1.68691005E-03  2.24930093E-02
  81    --   --    ??   --  --   1.20950427E+00  2.21805096E-02  4.31198684E-03  2.21809702E-02
  82    --   --    ??   --  --   1.20950427E+00  2.21805096E-02  4.31198683E-03  2.21809702E-02
  83    --   --    ??   --  --   1.21027889E+00  2.21949516E-02  2.13971181E-03  2.21954047E-02
  84    --   --    ??   --  --   1.21027889E+00  2.21949516E-02  2.13971180E-03  2.21954047E-02
------------------------------------------------------------------------------------------------
  Sum                            8.47697141E+03  4.54774677E+03  4.55050151E-11  1.06400002E+03
```

critic2 took 20.0 s, reading the grids included, with 16 threads (AMD EPYC).

The basins hold 1064.000 of the cell's 1064 valence electrons, and fill 1256.16 of its 1256.16 Å³. An atom's charge is the valence count that the calculation gives it, less the electrons N in its basin. Its radius is that of a sphere of the basin's volume.

| Site | Atoms | Fractional position | Valence | N | Charge (e) | Volume (Å³) | Radius (Å) |
| --- | --- | --- | --- | --- | --- | --- | --- |
| Lu1 | 1 | 0.500 0.251 0.790 | 25 | 25.007 | -0.007 | 28.29 | 1.89 |
| Lu2 | 1 | 0.000 0.250 0.923 | 25 | 24.064 | +0.936 | 19.30 | 1.66 |
| Lu3 | 1 | 0.000 0.249 0.389 | 25 | 24.772 | +0.228 | 26.22 | 1.84 |
| Lu4 | 1 | 0.500 0.250 0.079 | 25 | 24.065 | +0.935 | 19.32 | 1.66 |
| Lu5 | 1 | 0.000 0.251 0.836 | 25 | 24.604 | +0.396 | 25.15 | 1.82 |
| Lu6 | 1 | 0.000 0.250 0.123 | 25 | 24.415 | +0.585 | 24.38 | 1.80 |
| Lu7 | 1 | 0.000 0.251 0.746 | 25 | 24.956 | +0.044 | 28.17 | 1.89 |
| Lu8 | 1 | 0.500 0.250 0.166 | 25 | 24.601 | +0.399 | 25.25 | 1.82 |
| Lu9 | 1 | 0.500 0.249 0.519 | 25 | 24.636 | +0.364 | 25.53 | 1.83 |
| Lu10 | 1 | 0.000 0.250 0.655 | 25 | 24.968 | +0.032 | 28.20 | 1.89 |
| Lu11 | 1 | 0.000 0.249 0.209 | 25 | 24.773 | +0.227 | 26.25 | 1.84 |
| Lu12 | 1 | 0.500 0.249 0.432 | 25 | 24.622 | +0.378 | 25.47 | 1.83 |
| Lu13 | 1 | 0.000 0.249 0.564 | 25 | 24.826 | +0.174 | 26.92 | 1.86 |
| Lu14 | 1 | 0.500 0.250 0.700 | 25 | 24.942 | +0.058 | 27.97 | 1.88 |
| Lu15 | 1 | 0.500 0.250 0.256 | 25 | 24.616 | +0.384 | 25.43 | 1.82 |
| Lu16 | 1 | 0.000 0.249 0.476 | 25 | 24.568 | +0.432 | 25.49 | 1.83 |
| Lu17 | 1 | 0.500 0.250 0.610 | 25 | 24.957 | +0.043 | 28.23 | 1.89 |
| Lu18 | 1 | 0.500 0.249 0.343 | 25 | 24.614 | +0.386 | 25.41 | 1.82 |
| Lu19 | 1 | 0.000 0.751 0.792 | 25 | 24.826 | +0.174 | 26.87 | 1.86 |
| Lu20 | 1 | 0.500 0.750 0.923 | 25 | 24.064 | +0.936 | 19.29 | 1.66 |
| Lu21 | 1 | 0.500 0.749 0.386 | 25 | 24.771 | +0.229 | 26.21 | 1.84 |
| Lu22 | 1 | 0.000 0.750 0.079 | 25 | 24.064 | +0.936 | 19.32 | 1.66 |
| Lu23 | 1 | 0.500 0.751 0.836 | 25 | 24.622 | +0.378 | 25.29 | 1.82 |
| Lu24 | 1 | 0.000 0.751 0.879 | 25 | 24.415 | +0.585 | 24.36 | 1.80 |
| Lu25 | 1 | 0.500 0.751 0.746 | 25 | 24.957 | +0.043 | 28.19 | 1.89 |
| Lu26 | 1 | 0.000 0.750 0.166 | 25 | 24.597 | +0.403 | 25.22 | 1.82 |
| Lu27 | 1 | 0.500 0.750 0.299 | 25 | 24.578 | +0.422 | 25.51 | 1.83 |
| Lu28 | 1 | 0.000 0.749 0.519 | 25 | 24.634 | +0.366 | 25.51 | 1.83 |
| Lu29 | 1 | 0.500 0.750 0.655 | 25 | 24.942 | +0.058 | 27.97 | 1.88 |
| Lu30 | 1 | 0.500 0.749 0.212 | 25 | 24.775 | +0.225 | 26.25 | 1.84 |
| Lu31 | 1 | 0.000 0.749 0.432 | 25 | 24.621 | +0.379 | 25.47 | 1.83 |
| Lu32 | 1 | 0.500 0.749 0.565 | 25 | 25.000 | 0.000 | 28.30 | 1.89 |
| Lu33 | 1 | 0.000 0.750 0.700 | 25 | 24.968 | +0.032 | 28.20 | 1.89 |
| Lu34 | 1 | 0.000 0.750 0.256 | 25 | 24.616 | +0.384 | 25.43 | 1.82 |
| Lu35 | 1 | 0.000 0.750 0.610 | 25 | 24.956 | +0.044 | 28.21 | 1.89 |
| Lu36 | 1 | 0.000 0.749 0.343 | 25 | 24.618 | +0.382 | 25.44 | 1.82 |
| Nb1 | 1 | 0.500 0.250 0.959 | 13 | 13.597 | -0.597 | 22.84 | 1.76 |
| Nb2 | 1 | 0.500 0.250 0.016 | 13 | 12.944 | +0.056 | 18.09 | 1.63 |
| Nb3 | 1 | 0.000 0.250 0.986 | 13 | 12.969 | +0.031 | 18.27 | 1.63 |
| Nb4 | 1 | 0.000 0.250 0.044 | 13 | 13.712 | -0.712 | 23.62 | 1.78 |
| Nb5 | 1 | 0.000 0.750 0.958 | 13 | 13.708 | -0.708 | 23.59 | 1.78 |
| Nb6 | 1 | 0.000 0.750 0.016 | 13 | 12.967 | +0.033 | 18.26 | 1.63 |
| Nb7 | 1 | 0.500 0.750 0.986 | 13 | 12.944 | +0.056 | 18.09 | 1.63 |
| Nb8 | 1 | 0.500 0.750 0.042 | 13 | 13.598 | -0.598 | 22.86 | 1.76 |
| Tl1 | 1 | 0.500 0.251 0.879 | 15 | 17.094 | -2.094 | 39.84 | 2.12 |
| Tl2 | 1 | 0.000 0.249 0.299 | 15 | 17.122 | -2.122 | 40.05 | 2.12 |
| Tl3 | 1 | 0.500 0.750 0.123 | 15 | 17.101 | -2.101 | 39.97 | 2.12 |
| Tl4 | 1 | 0.500 0.749 0.476 | 15 | 17.116 | -2.116 | 40.02 | 2.12 |

The density also has 36 maxima away from the nuclei, whose 1.10 electrons a cell belong to no atom here. The largest holds 0.04.

For an error bar the charges were found again in r²SCAN with lighter settings: 500 eV, a 5×5×1 mesh, a grid of 72×72×768 points and no rVV10.

```
* Integrated atomic properties
# Integrable properties 1 to 4
# Id   cp   ncp   Name  Z   mult     Volume            Pop             Lap          electrons
  1    1    1      Nb   41  --   1.54358027E+02  4.08167717E+01 -7.88825123E-01  1.35991958E+01
  2    2    2      Nb   41  --   1.22486641E+02  5.93717263E+01 -1.06763794E+00  1.29524464E+01
  3    3    3      Nb   41  --   1.23807800E+02  9.18695726E+01 -1.13809455E+00  1.29811670E+01
  4    4    4      Nb   41  --   1.59944817E+02  4.40742363E+01 -1.51592839E+00  1.37262871E+01
  5    5    5      Nb   41  --   1.59425191E+02  4.03917883E+01  6.77348539E+00  1.37165904E+01
  6    6    6      Nb   41  --   1.23828932E+02  4.50323854E+01  6.96501511E-02  1.29815603E+01
  7    7    7      Nb   41  --   1.22360061E+02  1.22162997E+02 -1.40814382E+00  1.29489413E+01
  8    8    8      Nb   41  --   1.54405314E+02  4.02909877E+01 -5.44823602E+00  1.35993661E+01
  9    9    9      Lu   71  --   1.89242457E+02  2.45820205E+02  2.30336778E+00  2.49766186E+01
  10   10   10     Lu   71  --   1.29819737E+02  6.90613624E+01  2.48327306E+00  2.40503432E+01
  11   11   11     Lu   71  --   1.78885260E+02  6.97678028E+01 -2.36555709E-01  2.48070222E+01
  12   12   12     Lu   71  --   1.29935334E+02  6.94096852E+01  7.81763930E-01  2.40499178E+01
  13   13   13     Lu   71  --   1.72210214E+02  1.21674894E+02 -8.37667764E-01  2.46519940E+01
  14   14   14     Lu   71  --   1.63375547E+02  7.44478707E+01 -1.92202462E+00  2.43958817E+01
  15   15   15     Lu   71  --   1.91919912E+02  7.21330742E+01 -2.09239254E+00  2.49876460E+01
  16   16   16     Lu   71  --   1.71894005E+02  6.98613943E+01  1.41204763E-01  2.46292313E+01
  17   17   17     Lu   71  --   1.75213232E+02  1.55417459E+02 -4.56532976E-01  2.46924771E+01
  18   18   18     Lu   71  --   1.92012647E+02  9.24837535E+01 -1.11638029E+01  2.49989920E+01
  19   19   19     Lu   71  --   1.78786698E+02  1.18771269E+02  2.34392743E+00  2.48024609E+01
  20   20   20     Lu   71  --   1.73968632E+02  1.99787204E+02 -1.18813805E+00  2.46603022E+01
  21   21   21     Lu   71  --   1.82898743E+02  8.18782439E+01  1.85764956E+00  2.48476824E+01
  22   22   22     Lu   71  --   1.90015631E+02  3.21636947E+02  1.10050417E+01  2.49665687E+01
  23   23   23     Lu   71  --   1.73047924E+02  7.16337862E+01 -8.79063344E-02  2.46421277E+01
  24   24   24     Lu   71  --   1.70870993E+02  6.91366822E+01 -1.43504694E+00  2.45504076E+01
  25   25   25     Lu   71  --   1.91984353E+02  7.35021541E+01 -2.60376455E+00  2.49835221E+01
  26   26   26     Lu   71  --   1.72815516E+02  8.97716162E+01  2.47402587E+00  2.46394148E+01
  27   27   27     Lu   71  --   1.82330009E+02  1.07778905E+02 -3.48869398E+00  2.48438377E+01
  28   28   28     Lu   71  --   1.29758132E+02  6.96620163E+01  2.70104478E+00  2.40504301E+01
  29   29   29     Lu   71  --   1.78773347E+02  7.13299798E+01 -6.74561257E-01  2.48035809E+01
  30   30   30     Lu   71  --   1.29979106E+02  7.00029509E+01 -4.46184250E-01  2.40503255E+01
  31   31   31     Lu   71  --   1.73907940E+02  1.14217133E+02 -1.78448429E+00  2.46849796E+01
  32   32   32     Lu   71  --   1.63777131E+02  3.27553392E+02 -4.07804149E+00  2.44050497E+01
  33   33   33     Lu   71  --   1.91854988E+02  7.23701577E+01 -2.79775356E+00  2.49854526E+01
  34   34   34     Lu   71  --   1.71625308E+02  6.99829030E+01  5.27583973E-03  2.46238847E+01
  35   35   35     Lu   71  --   1.70913376E+02  7.58325610E+01 -1.00518445E+00  2.45578923E+01
  36   36   36     Lu   71  --   1.73965668E+02  1.59373789E+02 -1.19034742E+00  2.46685913E+01
  37   37   37     Lu   71  --   1.90196785E+02  4.12164444E+02  1.33538001E+01  2.49686685E+01
  38   38   38     Lu   71  --   1.78631766E+02  9.89617516E+01  2.35900387E+00  2.48006473E+01
  39   39   39     Lu   71  --   1.73834261E+02  1.83144450E+02  1.73636433E-01  2.46577402E+01
  40   40   40     Lu   71  --   1.89584727E+02  9.23155158E+01  2.66662363E+00  2.49748620E+01
  41   41   41     Lu   71  --   1.91851584E+02  8.68903266E+01 -6.78218438E+00  2.49973151E+01
  42   42   42     Lu   71  --   1.73060176E+02  7.16317449E+01 -2.51849436E-02  2.46424667E+01
  43   43   43     Lu   71  --   1.92082001E+02  7.35069022E+01 -1.27876559E+00  2.49862537E+01
  44   44   44     Lu   71  --   1.72935691E+02  8.69428521E+01  9.77100046E-01  2.46418129E+01
  45   45   45     Tl   81  --   2.68773958E+02  1.10500262E+02  3.61749789E+00  1.70986929E+01
  46   46   46     Tl   81  --   2.70047282E+02  9.09754606E+01 -2.38457588E-01  1.71187268E+01
  47   47   47     Tl   81  --   2.69643253E+02  1.84674625E+02  2.21132882E+00  1.71056723E+01
  48   48   48     Tl   81  --   2.69979062E+02  8.08853755E+01 -1.15205329E+00  1.71168879E+01
  49    --   --    ??   --  --   1.83392207E-02  3.56582578E-04  6.26021166E-05  3.56600028E-04
  50    --   --    ??   --  --   1.83392207E-02  3.56582578E-04  6.26021161E-05  3.56600028E-04
  51    --   --    ??   --  --   9.95683042E-01  1.90630174E-02  5.23938012E-03  1.90638508E-02
  52    --   --    ??   --  --   9.95683042E-01  1.90630174E-02  5.23938010E-03  1.90638508E-02
  53    --   --    ??   --  --   1.08829062E+00  2.08276447E-02  2.93532375E-03  2.08228214E-02
  54    --   --    ??   --  --   1.08829062E+00  2.08276447E-02  2.93532377E-03  2.08228214E-02
  55    --   --    ??   --  --   1.00606723E+00  1.92807321E-02  1.80531893E-03  1.92757442E-02
  56    --   --    ??   --  --   1.00606723E+00  1.92807321E-02  1.80531892E-03  1.92757442E-02
  57    --   --    ??   --  --   1.08934553E+00  2.08426746E-02  2.89242234E-03  2.08384098E-02
  58    --   --    ??   --  --   1.08934553E+00  2.08426746E-02  2.89242234E-03  2.08384098E-02
  59    --   --    ??   --  --   9.81797020E-01  1.88087959E-02  6.28276196E-04  1.87936518E-02
  60    --   --    ??   --  --   9.81797019E-01  1.88087959E-02  6.28276190E-04  1.87936518E-02
  61    --   --    ??   --  --   9.60122553E-01  1.83994045E-02  4.81104943E-04  1.83849781E-02
  62    --   --    ??   --  --   9.60122553E-01  1.83994045E-02  4.81104942E-04  1.83849781E-02
  63    --   --    ??   --  --   1.00096570E+00  1.91735662E-02  1.70701440E-03  1.91686812E-02
  64    --   --    ??   --  --   1.00096570E+00  1.91735662E-02  1.70701440E-03  1.91686812E-02
  65    --   --    ??   --  --   4.89094612E-01  9.03191521E-03  6.24600048E-05  9.03673098E-03
  66    --   --    ??   --  --   4.89094612E-01  9.03191521E-03  6.24599984E-05  9.03673098E-03
  67    --   --    ??   --  --   4.13093973E-01  7.62822203E-03  2.77423394E-04  7.63224133E-03
  68    --   --    ??   --  --   4.13093973E-01  7.62822203E-03  2.77423397E-04  7.63224132E-03
  69    --   --    ??   --  --   4.17035173E-01  7.69493199E-03 -2.44061258E-05  7.70288056E-03
  70    --   --    ??   --  --   4.17035173E-01  7.69493198E-03 -2.44061340E-05  7.70288056E-03
  71    --   --    ??   --  --   4.79082209E-01  8.83925897E-03  3.15720688E-04  8.84840195E-03
  72    --   --    ??   --  --   4.79082209E-01  8.83925897E-03  3.15720695E-04  8.84840195E-03
  73    --   --    ??   --  --   5.02693892E-01  9.25591309E-03  2.29817888E-04  9.26364839E-03
  74    --   --    ??   --  --   5.02693892E-01  9.25591309E-03  2.29817875E-04  9.26364839E-03
  75    --   --    ??   --  --   5.06457093E-01  9.32505987E-03  3.24433131E-04  9.33293713E-03
  76    --   --    ??   --  --   5.06457093E-01  9.32505987E-03  3.24433135E-04  9.33293714E-03
  77    --   --    ??   --  --   2.80493831E-02  5.11513962E-04  9.97556634E-06  5.11682368E-04
  78    --   --    ??   --  --   2.80493831E-02  5.11513962E-04  9.97556638E-06  5.11682368E-04
------------------------------------------------------------------------------------------------
  Sum                            8.47697141E+03  5.26128144E+03 -5.53501067E-10  1.06400000E+03
```

critic2 took 8.3 s, reading the grids included, with 16 threads (AMD EPYC).

The error bar is the size of the change in each element's mean. It covers the settings, but neither the functional nor the choice of how to divide space.

| Element | First run (e) | Lighter settings (e) | ± |
| --- | --- | --- | --- |
| Lu | +0.332 | +0.315 | 0.018 |
| Nb | -0.305 | -0.313 | 0.008 |
| Tl | -2.108 | -2.110 | 0.002 |

Hirshfeld's rule divides space otherwise. It shares the density at each point among the atoms in proportion to their free, neutral densities, and usually gives smaller charges. Here it was applied to the smooth valence density of the first run.

```
* Integrated atomic properties
# Integrable properties 1 to 4
# Id   cp   ncp   Name  Z   mult     Volume            Pop             Lap          electrons
  1    1    1      Nb   41  --   1.33001919E+02  4.72236901E+01 -1.12731091E-01  1.30206816E+01
  2    2    2      Nb   41  --   1.23737195E+02  5.23280153E+01  2.06884794E-03  1.29980631E+01
  3    3    3      Nb   41  --   1.24199164E+02  5.40750319E+01 -1.14152278E-02  1.29980405E+01
  4    4    4      Nb   41  --   1.33703637E+02  5.44799266E+01 -1.04737325E-01  1.30176729E+01
  5    5    5      Nb   41  --   1.33657153E+02  4.23292331E+01 -9.62677964E-02  1.30177645E+01
  6    6    6      Nb   41  --   1.24203738E+02  4.30571290E+01  4.06830308E-03  1.29979139E+01
  7    7    7      Nb   41  --   1.23721585E+02  4.35363502E+01  9.80648763E-03  1.29979307E+01
  8    8    8      Nb   41  --   1.33028195E+02  4.25599445E+01 -1.05526588E-01  1.30210065E+01
  9    9    9      Lu   71  --   1.91104657E+02  8.22808774E+01  1.56124113E-02  2.50123270E+01
  10   10   10     Lu   71  --   1.69914958E+02  7.34728168E+01  3.91168603E-01  2.49802041E+01
  11   11   11     Lu   71  --   1.90173834E+02  8.00578954E+01  1.99595578E-01  2.50183623E+01
  12   12   12     Lu   71  --   1.70122957E+02  7.50575766E+01  3.83379522E-01  2.49820032E+01
  13   13   13     Lu   71  --   1.88961018E+02  7.14975722E+01  3.01038574E-01  2.49755779E+01
  14   14   14     Lu   71  --   1.88575042E+02  9.27211426E+01  4.93250592E-01  2.48817914E+01
  15   15   15     Lu   71  --   1.92230151E+02  9.19800426E+01 -1.66929782E-02  2.49957603E+01
  16   16   16     Lu   71  --   1.89433462E+02  7.44157827E+01  3.12315900E-01  2.49701522E+01
  17   17   17     Lu   71  --   1.89961930E+02  7.17918130E+01  3.75637297E-01  2.49731888E+01
  18   18   18     Lu   71  --   1.92082052E+02  3.07312601E+02 -6.95245704E-01  2.50013463E+01
  19   19   19     Lu   71  --   1.90209225E+02  1.39243020E+02 -2.01409022E-01  2.50155979E+01
  20   20   20     Lu   71  --   1.89894278E+02  1.52448024E+02  1.25118418E-01  2.49674256E+01
  21   21   21     Lu   71  --   1.91336258E+02  2.49439818E+02 -5.37242198E-01  2.50051904E+01
  22   22   22     Lu   71  --   1.91957755E+02  7.10482173E+01  1.44708148E-01  2.50011935E+01
  23   23   23     Lu   71  --   1.89949257E+02  7.11027758E+01  3.08355080E-01  2.49683041E+01
  24   24   24     Lu   71  --   1.89813527E+02  9.40906550E+01  5.54504489E-01  2.49125911E+01
  25   25   25     Lu   71  --   1.92463987E+02  7.16670182E+01  1.95224659E-01  2.49950910E+01
  26   26   26     Lu   71  --   1.89879898E+02  2.08751748E+02  2.62730039E-02  2.49681733E+01
  27   27   27     Lu   71  --   1.90880723E+02  9.28889094E+01 -3.15156942E-02  2.50033240E+01
  28   28   28     Lu   71  --   1.69915873E+02  7.64626514E+01  3.74426926E-01  2.49817612E+01
  29   29   29     Lu   71  --   1.90169811E+02  8.34484611E+01  1.99738022E-01  2.50179838E+01
  30   30   30     Lu   71  --   1.70115933E+02  7.88425510E+01  3.66597129E-01  2.49804341E+01
  31   31   31     Lu   71  --   1.88963740E+02  7.16175801E+01  3.00288015E-01  2.49756694E+01
  32   32   32     Lu   71  --   1.88245369E+02  7.50995776E+01  5.60050448E-01  2.48809634E+01
  33   33   33     Lu   71  --   1.92237448E+02  9.59342897E+01 -3.37126405E-02  2.49953071E+01
  34   34   34     Lu   71  --   1.89431455E+02  7.50308117E+01  3.10033875E-01  2.49698932E+01
  35   35   35     Lu   71  --   1.89697081E+02  8.46481401E+01  6.52040371E-01  2.49138107E+01
  36   36   36     Lu   71  --   1.89962312E+02  7.18166251E+01  3.75549203E-01  2.49734131E+01
  37   37   37     Lu   71  --   1.92024788E+02  8.38115668E+01  2.22055020E-01  2.50011075E+01
  38   38   38     Lu   71  --   1.90231236E+02  7.10889781E+01  8.05847969E-02  2.50181452E+01
  39   39   39     Lu   71  --   1.89894446E+02  1.41677622E+02  1.69909870E-01  2.49673875E+01
  40   40   40     Lu   71  --   1.91536844E+02  7.29571062E+01  1.93360607E-01  2.50121399E+01
  41   41   41     Lu   71  --   1.92018924E+02  7.42299842E+01  1.31841154E-01  2.50012607E+01
  42   42   42     Lu   71  --   1.89948850E+02  7.11008079E+01  3.08211721E-01  2.49682862E+01
  43   43   43     Lu   71  --   1.92455896E+02  7.16688746E+01  1.94897861E-01  2.49955143E+01
  44   44   44     Lu   71  --   1.89879708E+02  2.12602953E+02  9.79017178E-03  2.49681465E+01
  45   45   45     Tl   81  --   1.67380021E+02  2.04119576E+02 -1.68937735E+00  1.51624140E+01
  46   46   46     Tl   81  --   1.68476735E+02  9.87087743E+01 -1.51394192E+00  1.51781275E+01
  47   47   47     Tl   81  --   1.67669506E+02  8.27803923E+01 -1.59395752E+00  1.51644596E+01
  48   48   48     Tl   81  --   1.68517878E+02  9.92418154E+01 -1.54772803E+00  1.51771189E+01
------------------------------------------------------------------------------------------------
  Sum                            8.47697141E+03  4.54774677E+03  1.99866461E-08  1.06400002E+03
```

critic2 took 34.1 s, reading the grids included, with 16 threads (AMD EPYC).

| Element | Valence | Mean N | Hirshfeld charge (e) | Bader charge (e) |
| --- | --- | --- | --- | --- |
| Lu | 25 | 24.979 | +0.021 | +0.332 |
| Nb | 13 | 13.009 | -0.009 | -0.305 |
| Tl | 15 | 15.171 | -0.171 | -2.108 |

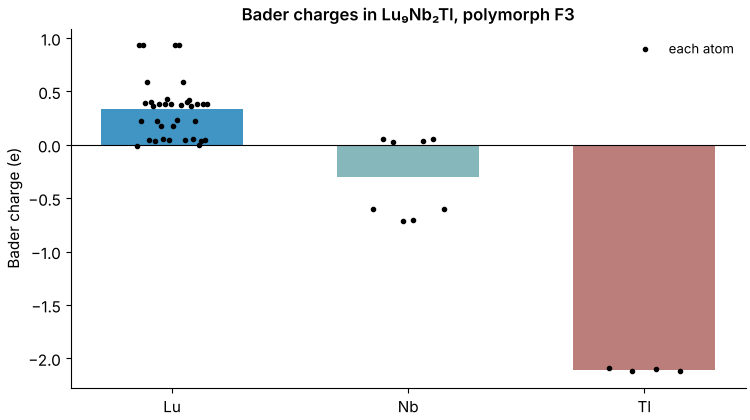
Ordering F3-1 (Pmm2). The Bader charge of each atom (dots) and each element's mean (bars).

Neighbours are pairs with no third atom in the sphere that they span, and within 1.2 times either atom's nearest distance, with each distance scaled by the two covalent radii. A contact with under a fifth of the density of the densest one between the same elements is left out, as is one whose line dips twice. Along each pair's straight line the density of all electrons was interpolated, and its least value found. That lies close to the bond critical point of an unbent bond. It is low where closed shells touch, and higher where electrons are shared. Its place divides the distance into two radii.

| Pair | Distance (Å) | In the cell | Least density (e/Å³) | First radius (Å) | Second radius (Å) |
| --- | --- | --- | --- | --- | --- |
| Nb1–Nb3 | 2.798 | 2 | 0.310 | 1.40 | 1.40 |
| Nb6–Nb8 | 2.798 | 2 | 0.310 | 1.40 | 1.40 |
| Nb1–Nb7 | 2.801 | 1 | 0.308 | 1.40 | 1.40 |
| Nb2–Nb8 | 2.801 | 1 | 0.308 | 1.40 | 1.40 |
| Nb2–Nb8 | 2.803 | 1 | 0.307 | 1.40 | 1.40 |
| Nb1–Nb7 | 2.804 | 1 | 0.306 | 1.40 | 1.40 |
| Nb3–Nb5 | 2.842 | 1 | 0.299 | 1.42 | 1.42 |
| Nb3–Nb5 | 2.843 | 1 | 0.298 | 1.42 | 1.42 |
| Nb4–Nb6 | 2.843 | 2 | 0.298 | 1.42 | 1.42 |
| Nb2–Nb4 | 2.846 | 2 | 0.294 | 1.42 | 1.42 |
| Nb5–Nb7 | 2.846 | 2 | 0.294 | 1.42 | 1.42 |
| Nb2–Nb7 | 2.906 | 1 | 0.272 | 1.45 | 1.45 |
| Nb2–Nb7 | 2.908 | 1 | 0.272 | 1.45 | 1.45 |
| Nb2–Nb3 | 2.911 | 2 | 0.269 | 1.46 | 1.46 |
| Nb6–Nb7 | 2.911 | 2 | 0.269 | 1.46 | 1.46 |
| Nb3–Nb6 | 2.914 | 1 | 0.266 | 1.46 | 1.46 |
| Nb3–Nb6 | 2.916 | 1 | 0.265 | 1.46 | 1.46 |
| Nb7–Nb8 | 3.104 | 1 | 0.241 | 1.52 | 1.58 |
| Nb1–Nb2 | 3.105 | 1 | 0.241 | 1.58 | 1.52 |
| Nb5–Nb6 | 3.195 | 1 | 0.218 | 1.63 | 1.57 |
| Nb3–Nb4 | 3.196 | 1 | 0.217 | 1.57 | 1.63 |
| Nb1–Nb5 | 3.385 | 2 | 0.203 | 1.69 | 1.69 |
| Nb4–Nb8 | 3.386 | 2 | 0.203 | 1.69 | 1.69 |
| Nb1–Nb5 | 3.388 | 2 | 0.203 | 1.69 | 1.69 |
| Nb4–Nb8 | 3.388 | 2 | 0.203 | 1.69 | 1.69 |
| Lu4–Nb4 | 3.066 | 2 | 0.187 | 1.47 | 1.59 |
| Lu20–Nb5 | 3.066 | 2 | 0.187 | 1.47 | 1.59 |
| Lu2–Nb5 | 3.067 | 1 | 0.186 | 1.47 | 1.59 |
| Lu22–Nb4 | 3.067 | 1 | 0.186 | 1.47 | 1.59 |
| Lu22–Nb4 | 3.068 | 1 | 0.186 | 1.47 | 1.60 |
| Lu2–Nb5 | 3.070 | 1 | 0.186 | 1.47 | 1.60 |
| Lu4–Nb8 | 3.119 | 1 | 0.181 | 1.50 | 1.62 |
| Lu20–Nb1 | 3.119 | 2 | 0.181 | 1.50 | 1.62 |
| Lu2–Nb1 | 3.120 | 2 | 0.180 | 1.50 | 1.62 |
| Lu4–Nb8 | 3.120 | 1 | 0.180 | 1.50 | 1.62 |
| Lu22–Nb8 | 3.121 | 2 | 0.180 | 1.50 | 1.62 |
| Lu2–Nb3 | 3.451 | 1 | 0.161 | 1.59 | 1.86 |
| Lu22–Nb6 | 3.451 | 1 | 0.161 | 1.59 | 1.86 |
| Lu20–Nb7 | 3.455 | 1 | 0.161 | 1.59 | 1.87 |
| Lu4–Nb2 | 3.456 | 1 | 0.161 | 1.56 | 1.90 |
| Lu5–Tl1 | 3.370 | 2 | 0.134 | 1.52 | 1.85 |
| Lu23–Tl1 | 3.370 | 1 | 0.134 | 1.52 | 1.85 |
| Lu23–Tl1 | 3.372 | 1 | 0.134 | 1.52 | 1.85 |
| Lu8–Tl3 | 3.373 | 1 | 0.135 | 1.52 | 1.86 |
| Lu26–Tl3 | 3.373 | 2 | 0.135 | 1.52 | 1.86 |
| Lu8–Tl3 | 3.375 | 1 | 0.134 | 1.52 | 1.86 |
| Lu31–Tl4 | 3.377 | 2 | 0.135 | 1.52 | 1.86 |
| Lu2–Tl1 | 3.378 | 2 | 0.128 | 1.52 | 1.86 |
| Lu12–Tl4 | 3.378 | 2 | 0.135 | 1.52 | 1.86 |
| Lu15–Tl2 | 3.378 | 2 | 0.134 | 1.52 | 1.86 |
| Lu18–Tl2 | 3.378 | 2 | 0.134 | 1.52 | 1.86 |
| Lu34–Tl2 | 3.378 | 2 | 0.134 | 1.52 | 1.86 |
| Lu36–Tl2 | 3.378 | 1 | 0.134 | 1.52 | 1.86 |
| Lu20–Tl1 | 3.380 | 1 | 0.128 | 1.52 | 1.86 |
| Lu36–Tl2 | 3.380 | 1 | 0.134 | 1.52 | 1.86 |
| Lu9–Tl4 | 3.381 | 2 | 0.133 | 1.52 | 1.86 |
| Lu22–Tl3 | 3.381 | 2 | 0.128 | 1.52 | 1.86 |
| Lu28–Tl4 | 3.381 | 2 | 0.133 | 1.52 | 1.86 |
| Lu20–Tl1 | 3.382 | 1 | 0.128 | 1.52 | 1.86 |
| Lu4–Tl3 | 3.383 | 1 | 0.128 | 1.52 | 1.86 |
| Lu4–Tl3 | 3.384 | 1 | 0.128 | 1.52 | 1.86 |
| Lu27–Tl2 | 3.385 | 2 | 0.140 | 1.52 | 1.86 |
| Lu6–Tl3 | 3.386 | 4 | 0.143 | 1.52 | 1.86 |
| Lu16–Tl4 | 3.386 | 4 | 0.140 | 1.52 | 1.86 |
| Lu24–Tl1 | 3.386 | 4 | 0.143 | 1.52 | 1.86 |
| Lu27–Tl2 | 3.386 | 2 | 0.140 | 1.52 | 1.86 |
| Lu24–Lu5 | 3.362 | 1 | 0.115 | 1.68 | 1.68 |
| Lu23–Lu24 | 3.363 | 2 | 0.115 | 1.68 | 1.68 |
| Lu24–Lu5 | 3.363 | 1 | 0.115 | 1.68 | 1.68 |
| Lu6–Lu8 | 3.365 | 2 | 0.115 | 1.68 | 1.68 |
| Lu26–Lu6 | 3.365 | 1 | 0.115 | 1.68 | 1.68 |
| Lu26–Lu6 | 3.366 | 1 | 0.115 | 1.68 | 1.68 |
| Lu18–Lu27 | 3.377 | 1 | 0.114 | 1.69 | 1.69 |
| Lu12–Lu16 | 3.378 | 2 | 0.113 | 1.69 | 1.69 |
| Lu15–Lu27 | 3.378 | 1 | 0.114 | 1.69 | 1.69 |
| Lu16–Lu31 | 3.378 | 2 | 0.113 | 1.69 | 1.69 |
| Lu27–Lu34 | 3.378 | 2 | 0.114 | 1.69 | 1.69 |
| Lu27–Lu36 | 3.378 | 2 | 0.113 | 1.69 | 1.69 |
| Lu15–Lu27 | 3.379 | 1 | 0.114 | 1.69 | 1.69 |
| Lu18–Lu27 | 3.379 | 1 | 0.113 | 1.69 | 1.69 |
| Lu16–Lu9 | 3.380 | 2 | 0.112 | 1.69 | 1.69 |
| Lu16–Lu28 | 3.380 | 1 | 0.113 | 1.69 | 1.69 |
| Lu11–Lu26 | 3.381 | 1 | 0.120 | 1.69 | 1.69 |
| Lu11–Lu8 | 3.381 | 2 | 0.120 | 1.69 | 1.69 |
| Lu16–Lu28 | 3.381 | 1 | 0.113 | 1.69 | 1.69 |
| Lu21–Lu36 | 3.381 | 2 | 0.121 | 1.69 | 1.69 |
| Lu11–Lu26 | 3.382 | 1 | 0.120 | 1.69 | 1.69 |
| Lu12–Lu3 | 3.382 | 2 | 0.121 | 1.69 | 1.69 |
| Lu15–Lu30 | 3.382 | 2 | 0.121 | 1.69 | 1.69 |
| Lu18–Lu21 | 3.382 | 1 | 0.121 | 1.69 | 1.69 |
| Lu30–Lu34 | 3.382 | 2 | 0.121 | 1.69 | 1.69 |
| Lu3–Lu31 | 3.383 | 2 | 0.121 | 1.69 | 1.69 |
| Lu18–Lu21 | 3.383 | 1 | 0.121 | 1.69 | 1.69 |
| Lu2–Lu24 | 3.385 | 1 | 0.103 | 1.69 | 1.69 |
| Lu2–Lu20 | 3.386 | 4 | 0.132 | 1.69 | 1.69 |
| Lu10–Lu29 | 3.386 | 4 | 0.118 | 1.69 | 1.69 |
| Lu12–Lu31 | 3.386 | 4 | 0.118 | 1.69 | 1.69 |
| Lu13–Lu32 | 3.386 | 2 | 0.120 | 1.69 | 1.69 |
| Lu14–Lu33 | 3.386 | 4 | 0.118 | 1.69 | 1.69 |
| Lu15–Lu34 | 3.386 | 4 | 0.118 | 1.69 | 1.69 |
| Lu17–Lu35 | 3.386 | 4 | 0.117 | 1.69 | 1.69 |
| Lu18–Lu36 | 3.386 | 4 | 0.118 | 1.69 | 1.69 |
| Lu22–Lu4 | 3.386 | 4 | 0.131 | 1.69 | 1.69 |
| Lu23–Lu5 | 3.386 | 4 | 0.121 | 1.69 | 1.69 |
| Lu25–Lu7 | 3.386 | 4 | 0.117 | 1.69 | 1.69 |
| Lu26–Lu8 | 3.386 | 4 | 0.119 | 1.69 | 1.69 |
| Lu28–Lu9 | 3.386 | 4 | 0.119 | 1.69 | 1.69 |
| Lu1–Lu19 | 3.387 | 4 | 0.120 | 1.69 | 1.69 |
| Lu13–Lu32 | 3.387 | 2 | 0.120 | 1.69 | 1.69 |
| Lu2–Lu24 | 3.388 | 1 | 0.103 | 1.69 | 1.69 |
| Lu20–Lu24 | 3.388 | 2 | 0.103 | 1.69 | 1.69 |
| Lu11–Lu30 | 3.389 | 4 | 0.122 | 1.69 | 1.69 |
| Lu21–Lu3 | 3.389 | 4 | 0.123 | 1.69 | 1.69 |
| Lu22–Lu6 | 3.390 | 2 | 0.102 | 1.70 | 1.70 |
| Lu4–Lu6 | 3.392 | 2 | 0.103 | 1.70 | 1.70 |
| Lu19–Lu23 | 3.396 | 2 | 0.121 | 1.70 | 1.70 |
| Lu19–Lu5 | 3.396 | 1 | 0.121 | 1.70 | 1.70 |
| Lu19–Lu5 | 3.397 | 1 | 0.121 | 1.70 | 1.70 |
| Lu13–Lu9 | 3.402 | 2 | 0.121 | 1.70 | 1.70 |
| Lu13–Lu28 | 3.402 | 1 | 0.121 | 1.70 | 1.70 |
| Lu13–Lu28 | 3.403 | 1 | 0.121 | 1.70 | 1.70 |
| Lu1–Lu25 | 3.426 | 1 | 0.120 | 1.71 | 1.71 |
| Lu1–Lu7 | 3.427 | 2 | 0.119 | 1.71 | 1.71 |
| Lu1–Lu25 | 3.428 | 1 | 0.120 | 1.71 | 1.71 |
| Lu17–Lu32 | 3.430 | 1 | 0.119 | 1.72 | 1.72 |
| Lu32–Lu35 | 3.431 | 2 | 0.119 | 1.72 | 1.72 |
| Lu17–Lu32 | 3.433 | 1 | 0.119 | 1.72 | 1.72 |
| Lu10–Lu33 | 3.441 | 1 | 0.120 | 1.72 | 1.72 |
| Lu10–Lu33 | 3.443 | 1 | 0.120 | 1.72 | 1.72 |
| Lu14–Lu7 | 3.444 | 2 | 0.120 | 1.72 | 1.72 |
| Lu14–Lu25 | 3.445 | 1 | 0.120 | 1.72 | 1.72 |
| Lu17–Lu29 | 3.445 | 1 | 0.120 | 1.72 | 1.72 |
| Lu14–Lu25 | 3.446 | 1 | 0.120 | 1.72 | 1.72 |
| Lu29–Lu35 | 3.446 | 2 | 0.120 | 1.72 | 1.72 |
| Lu17–Lu29 | 3.447 | 1 | 0.120 | 1.72 | 1.72 |
| Lu10–Lu14 | 3.448 | 2 | 0.120 | 1.72 | 1.72 |
| Lu29–Lu33 | 3.448 | 2 | 0.120 | 1.72 | 1.72 |
| Lu1–Lu5 | 3.451 | 2 | 0.128 | 1.73 | 1.73 |
| Lu1–Lu23 | 3.451 | 1 | 0.128 | 1.73 | 1.73 |
| Lu10–Lu35 | 3.451 | 1 | 0.121 | 1.73 | 1.73 |
| Lu25–Lu33 | 3.451 | 2 | 0.121 | 1.73 | 1.73 |
| Lu33–Lu7 | 3.451 | 1 | 0.121 | 1.73 | 1.73 |
| Lu1–Lu23 | 3.452 | 1 | 0.128 | 1.73 | 1.73 |
| Lu10–Lu17 | 3.452 | 2 | 0.121 | 1.73 | 1.73 |
| Lu33–Lu7 | 3.452 | 1 | 0.121 | 1.73 | 1.73 |
| Lu10–Lu35 | 3.454 | 1 | 0.121 | 1.73 | 1.73 |
| Lu14–Lu29 | 3.454 | 1 | 0.120 | 1.73 | 1.73 |
| Lu28–Lu32 | 3.455 | 2 | 0.128 | 1.73 | 1.73 |
| Lu32–Lu9 | 3.455 | 1 | 0.128 | 1.73 | 1.73 |
| Lu14–Lu29 | 3.456 | 1 | 0.120 | 1.73 | 1.73 |
| Lu32–Lu9 | 3.456 | 1 | 0.128 | 1.73 | 1.73 |
| Lu3–Lu36 | 3.480 | 2 | 0.127 | 1.71 | 1.77 |
| Lu18–Lu3 | 3.480 | 2 | 0.126 | 1.77 | 1.71 |
| Lu12–Lu21 | 3.481 | 2 | 0.126 | 1.78 | 1.71 |
| Lu21–Lu31 | 3.481 | 2 | 0.126 | 1.71 | 1.78 |
| Lu19–Lu25 | 3.482 | 2 | 0.119 | 1.74 | 1.74 |
| Lu19–Lu7 | 3.482 | 1 | 0.119 | 1.74 | 1.74 |
| Lu26–Lu30 | 3.482 | 2 | 0.126 | 1.74 | 1.74 |
| Lu30–Lu8 | 3.482 | 2 | 0.126 | 1.74 | 1.74 |
| Lu11–Lu15 | 3.483 | 2 | 0.127 | 1.71 | 1.78 |
| Lu11–Lu34 | 3.483 | 2 | 0.127 | 1.74 | 1.74 |
| Lu13–Lu35 | 3.483 | 1 | 0.118 | 1.74 | 1.74 |
| Lu13–Lu17 | 3.484 | 2 | 0.118 | 1.74 | 1.74 |
| Lu19–Lu7 | 3.484 | 1 | 0.119 | 1.74 | 1.74 |
| Lu13–Lu35 | 3.486 | 1 | 0.118 | 1.74 | 1.74 |

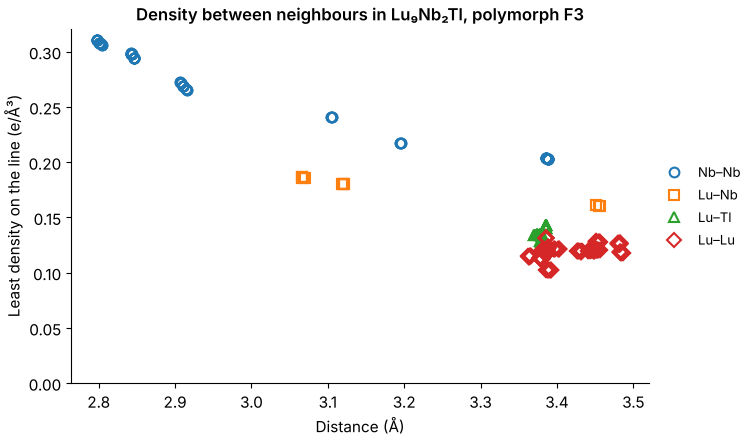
Ordering F3-1 (Pmm2). The least electron density on the straight line between each pair of neighbours, against their distance.

This is the density in e/Å³ along the densest contact of each pair of elements, against the share of the way from the first atom to the second.

| Share | Nb–Nb, 2.80 Å | Lu–Nb, 3.07 Å | Lu–Tl, 3.39 Å | Lu–Lu, 3.39 Å |
| --- | --- | --- | --- | --- |
| 0.15 | 9.44 | 15.5 | 10.7 | 10.7 |
| 0.20 | 5.02 | 5.44 | 3.79 | 3.77 |
| 0.25 | 2.71 | 2.19 | 1.39 | 1.39 |
| 0.30 | 1.36 | 0.896 | 0.533 | 0.535 |
| 0.35 | 0.709 | 0.411 | 0.242 | 0.247 |
| 0.40 | 0.438 | 0.24 | 0.161 | 0.162 |
| 0.45 | 0.336 | 0.192 | 0.143 | 0.137 |
| 0.50 | 0.31 | 0.189 | 0.153 | 0.132 |
| 0.55 | 0.339 | 0.213 | 0.184 | 0.137 |
| 0.60 | 0.444 | 0.281 | 0.247 | 0.162 |
| 0.65 | 0.72 | 0.45 | 0.383 | 0.247 |
| 0.70 | 1.37 | 0.89 | 0.711 | 0.535 |
| 0.75 | 2.74 | 1.94 | 1.64 | 1.39 |
| 0.80 | 5.04 | 4.04 | 4.52 | 3.77 |
| 0.85 | 9.45 | 7.47 | 12.9 | 10.7 |

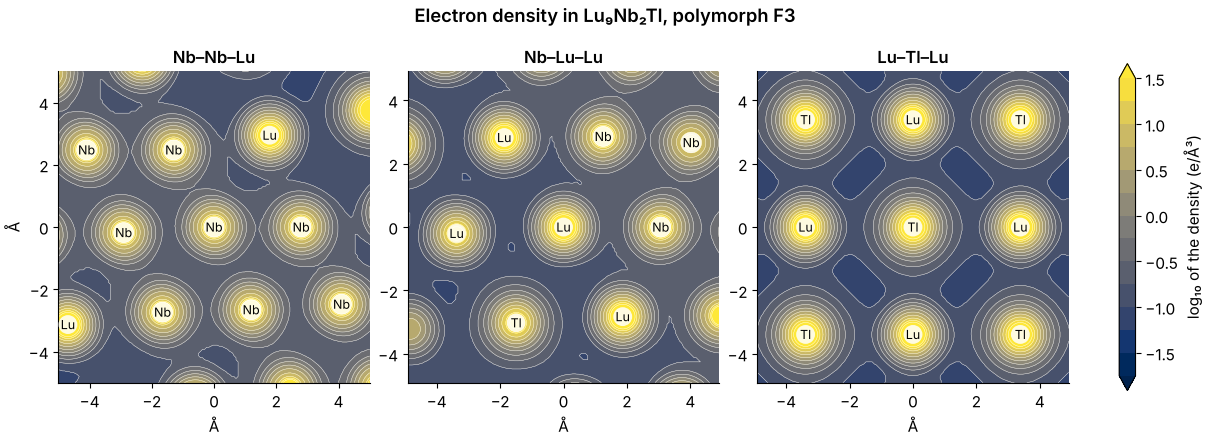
Ordering F3-1 (Pmm2). The density of all electrons in planes through Nb–Nb–Lu, Nb–Lu–Lu and Lu–Tl–Lu, with contours a quarter of a decade apart. Atoms within 0.35 Å of a plane are labelled.

The electron localisation function, ELF, is near 1 where electrons pair, 0.5 in a uniform gas, and near 0 between closed shells. It was found from the smooth valence orbitals on a grid of 30×30×336 points, so it is only qualitative near a nucleus, and means nothing inside the cores. These are its values along the same lines.

| Share | Nb–Nb | Lu–Nb | Lu–Tl | Lu–Lu |
| --- | --- | --- | --- | --- |
| 0.25 | 0.79 | 0.53 | 0.51 | 0.47 |
| 0.30 | 0.59 | 0.35 | 0.29 | 0.26 |
| 0.35 | 0.35 | 0.17 | 0.13 | 0.12 |
| 0.40 | 0.23 | 0.11 | 0.12 | 0.11 |
| 0.45 | 0.22 | 0.13 | 0.25 | 0.20 |
| 0.50 | 0.24 | 0.19 | 0.41 | 0.26 |
| 0.55 | 0.23 | 0.19 | 0.45 | 0.20 |
| 0.60 | 0.25 | 0.18 | 0.39 | 0.11 |
| 0.65 | 0.37 | 0.25 | 0.36 | 0.12 |
| 0.70 | 0.61 | 0.47 | 0.39 | 0.26 |
| 0.75 | 0.79 | 0.73 | 0.31 | 0.47 |

| Pair | Mean ELF where the density is least |
| --- | --- |
| Nb–Nb | 0.30 |
| Lu–Nb | 0.20 |
| Lu–Tl | 0.20 |
| Lu–Lu | 0.23 |

Its maxima above 0.6 that lie over 0.45 Å from every nucleus mark bonding pairs, lone pairs, or the closed outer shell of an anion or a cation. One this close to a heavy atom can lie inside its core. In a void with almost no density the function is unreliable. This is the highest beside each site.

| Nearest site | ELF | Fractional position | Distance (Å) | Next nearest | Its distance (Å) |
| --- | --- | --- | --- | --- | --- |
| Nb6 | 0.85 | 0.000 0.833 0.009 | 0.55 | Nb3 | 2.37 |
| Nb7 | 0.85 | 0.400 0.733 0.991 | 0.57 | Nb6 | 2.35 |
| Nb2 | 0.85 | 0.600 0.233 0.012 | 0.53 | Nb3 | 2.40 |
| Nb3 | 0.85 | 0.900 0.233 0.991 | 0.57 | Nb2 | 2.35 |
| Nb4 | 0.84 | 0.000 0.333 0.051 | 0.54 | Lu22 | 2.53 |
| Nb5 | 0.84 | 0.000 0.667 0.964 | 0.54 | Nb3 | 2.31 |
| Nb8 | 0.84 | 0.500 0.633 0.042 | 0.56 | Nb2 | 2.32 |
| Nb1 | 0.84 | 0.500 0.367 0.961 | 0.57 | Nb7 | 2.27 |
| Lu27 | 0.80 | 0.500 0.733 0.259 | 2.21 | Lu15 | 2.32 |
| Lu6 | 0.80 | 0.000 0.233 0.161 | 2.08 | Lu26 | 2.33 |
| Lu16 | 0.80 | 0.000 0.233 0.438 | 2.10 | Lu31 | 2.34 |
| Lu24 | 0.79 | 0.000 0.767 0.839 | 2.17 | Lu5 | 2.33 |
| Lu17 | 0.75 | 0.500 0.733 0.610 | 2.32 | Lu35 | 2.40 |
| Lu25 | 0.75 | 0.500 0.267 0.744 | 2.32 | Lu14 | 2.39 |
| Lu33 | 0.74 | 0.000 0.267 0.699 | 2.32 | Lu14 | 2.40 |
| Lu10 | 0.74 | 0.000 0.767 0.655 | 2.32 | Lu29 | 2.40 |
| Lu14 | 0.74 | 0.500 0.767 0.699 | 2.32 | Lu33 | 2.40 |
| Lu29 | 0.74 | 0.500 0.267 0.655 | 2.32 | Lu10 | 2.40 |
| Lu7 | 0.72 | 0.000 0.767 0.744 | 2.32 | Lu25 | 2.40 |
| Lu35 | 0.72 | 0.000 0.233 0.610 | 2.32 | Lu17 | 2.40 |
| Lu19 | 0.72 | 0.000 0.267 0.792 | 2.32 | Lu1 | 2.40 |
| Lu1 | 0.71 | 0.500 0.767 0.792 | 2.32 | Lu19 | 2.40 |
| Lu13 | 0.71 | 0.000 0.733 0.565 | 2.32 | Lu32 | 2.40 |
| Lu32 | 0.71 | 0.500 0.233 0.565 | 2.32 | Lu13 | 2.40 |
| Lu12 | 0.71 | 0.733 0.500 0.411 | 2.02 | Lu31 | 2.11 |
| Lu9 | 0.71 | 0.267 0.500 0.542 | 2.04 | Lu32 | 2.07 |
| Lu8 | 0.71 | 0.733 0.500 0.188 | 2.02 | Lu26 | 2.11 |
| Lu34 | 0.71 | 0.767 0.000 0.235 | 1.99 | Lu15 | 2.08 |
| Lu3 | 0.70 | 0.233 0.000 0.366 | 2.05 | Lu21 | 2.07 |
| Lu23 | 0.70 | 0.267 0.500 0.815 | 1.98 | Lu5 | 2.07 |
| Lu21 | 0.70 | 0.500 0.233 0.387 | 2.32 | Lu3 | 2.40 |
| Lu30 | 0.69 | 0.500 0.233 0.211 | 2.32 | Lu11 | 2.40 |
| Lu11 | 0.69 | 0.000 0.733 0.211 | 2.32 | Lu30 | 2.40 |
| Lu20 | 0.67 | 0.733 0.500 0.940 | 1.91 | Nb1 | 1.93 |
| Lu4 | 0.67 | 0.267 0.500 0.062 | 1.87 | Lu22 | 1.97 |

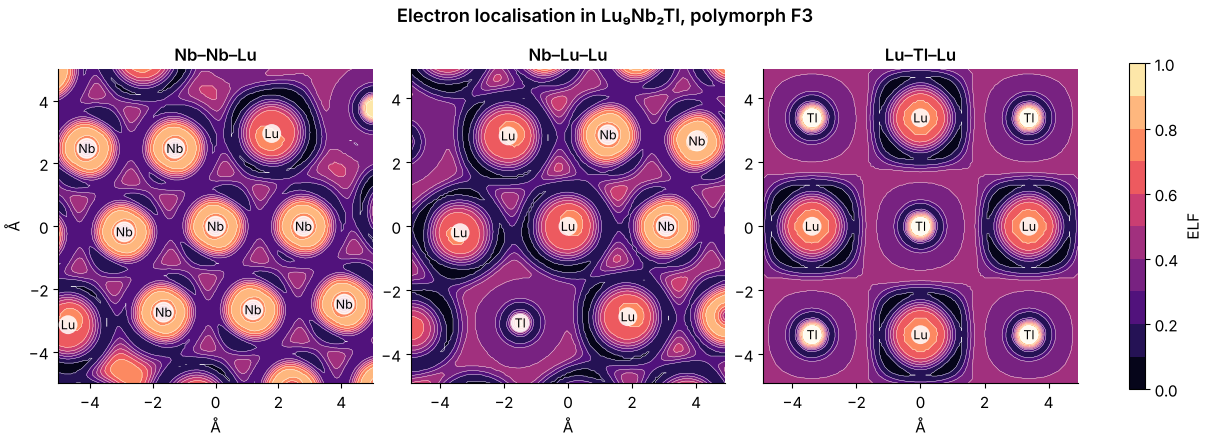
Ordering F3-1 (Pmm2). The electron localisation function of the valence electrons in planes through Nb–Nb–Lu, Nb–Lu–Lu and Lu–Tl–Lu. Atoms within 0.35 Å of a plane are labelled, and values inside their cores mean nothing. Any specks or ragged edges where the density is low are numerical noise.

VASP averages an electron's electrostatic energy in the smooth density over a small sphere round each nucleus. Between atoms of one element, a lower energy tends to bind the core electrons more tightly. It isn't a core level, which also feels exchange and correlation, and the true shape of the atom's own shells inside its sphere. So calculated core levels can split by more or less. These are VASP's values in eV, with the atoms in order of atomic number.

```
 average (electrostatic) potential at core
       1-110.6215       2-110.6596       3-110.6559       4-110.6683       5-110.6679
       6-110.6543       7-110.6636       8-110.6178       9 -39.7807      10 -39.5669
      11 -39.7451      12 -39.5592      13 -40.0259      14 -40.5622      15 -39.8915
      16 -40.0934      17 -40.0387      18 -39.8649      19 -39.7733      20 -40.0912
      21 -39.8144      22 -39.8615      23 -40.0949      24 -40.4665      25 -39.8975
      26 -40.0895      27 -39.8272      28 -39.5578      29 -39.7445      30 -39.5680
      31 -40.0260      32 -40.5493      33 -39.8953      34 -40.0972      35 -40.4742
      36 -40.0380      37 -39.8652      38 -39.7559      39 -40.0956      40 -39.7786
      41 -39.8618      42 -40.0942      43 -39.8952      44 -40.0921      45 -55.5492
      46 -55.5432      47 -55.5595      48 -55.5256
```

| Site | Energy at the core (eV) | Below the element's mean (eV) | Madelung potential of the Bader charges (V) |
| --- | --- | --- | --- |
| Lu1 | -39.781 | -0.18 | +4.91 |
| Lu2 | -39.567 | -0.39 | -23.58 |
| Lu3 | -39.745 | -0.21 | +11.93 |
| Lu4 | -39.559 | -0.40 | -21.67 |
| Lu5 | -40.026 | +0.07 | -6.06 |
| Lu6 | -40.562 | +0.61 | -12.52 |
| Lu7 | -39.892 | -0.06 | +8.12 |
| Lu8 | -40.093 | +0.14 | -1.94 |
| Lu9 | -40.039 | +0.08 | +4.58 |
| Lu10 | -39.865 | -0.09 | +12.03 |
| Lu11 | -39.773 | -0.18 | +6.88 |
| Lu12 | -40.091 | +0.13 | +5.88 |
| Lu13 | -39.814 | -0.14 | +11.06 |
| Lu14 | -39.861 | -0.09 | +10.36 |
| Lu15 | -40.095 | +0.14 | +2.92 |
| Lu16 | -40.467 | +0.51 | +0.07 |
| Lu17 | -39.898 | -0.06 | +12.58 |
| Lu18 | -40.090 | +0.13 | +5.38 |
| Lu19 | -39.827 | -0.13 | +3.64 |
| Lu20 | -39.558 | -0.40 | -23.58 |
| Lu21 | -39.745 | -0.21 | +11.91 |
| Lu22 | -39.568 | -0.39 | -21.67 |
| Lu23 | -40.026 | +0.07 | -5.93 |
| Lu24 | -40.549 | +0.59 | -15.57 |
| Lu25 | -39.895 | -0.06 | +8.13 |
| Lu26 | -40.097 | +0.14 | -1.97 |
| Lu27 | -40.474 | +0.52 | -0.79 |
| Lu28 | -40.038 | +0.08 | +4.56 |
| Lu29 | -39.865 | -0.09 | +11.84 |
| Lu30 | -39.756 | -0.20 | +7.02 |
| Lu31 | -40.096 | +0.14 | +5.87 |
| Lu32 | -39.779 | -0.18 | +12.20 |
| Lu33 | -39.862 | -0.09 | +10.55 |
| Lu34 | -40.094 | +0.14 | +2.93 |
| Lu35 | -39.895 | -0.06 | +12.57 |
| Lu36 | -40.092 | +0.14 | +5.41 |
| Nb1 | -110.621 | -0.03 | -18.44 |
| Nb2 | -110.660 | +0.01 | -27.35 |
| Nb3 | -110.656 | 0.00 | -27.54 |
| Nb4 | -110.668 | +0.02 | -16.06 |
| Nb5 | -110.668 | +0.02 | -17.13 |
| Nb6 | -110.654 | 0.00 | -27.19 |
| Nb7 | -110.664 | +0.01 | -27.70 |
| Nb8 | -110.618 | -0.03 | -17.44 |
| Tl1 | -55.549 | 0.00 | +2.82 |
| Tl2 | -55.543 | 0.00 | +16.69 |
| Tl3 | -55.559 | +0.02 | +5.91 |
| Tl4 | -55.526 | -0.02 | +17.57 |

The Madelung potentials are Ewald sums over point charges at the other nuclei. A higher one binds electrons more tightly, but it leaves out the atom's own charge and the shapes of its neighbours, so it need not follow small shifts. Their energy, E = ½ Σ qV, is -1.33 eV per atom with the Bader charges.

### Ordering F3-153 (Pmm2)

The cell has 48 atoms, and these vectors in Å, which fix the axes x, y and z and all fractional coordinates: a₁ = (4.7902, 0.0000, 0.0000); a₂ = (0.0000, 4.7928, 0.0000); a₃ = (0.0000, 0.0000, 54.9313). The density is that of r²SCAN+rVV10 in VASP at 600 eV, on a 7×7×1 mesh of k-points, and is tabulated on a grid of 80×80×960 points.

```
       N       E                     dE             d eps       ncg     rms          rms(c)
DAV:   1    -0.213348827206E+04   -0.21335E+04   -0.44746E+02 31005   0.951E+01    0.669E+01
DAV:   2    -0.208245976666E+04    0.51029E+02   -0.26820E+03 30990   0.924E+01    0.141E+02
DAV:   3    -0.183184089571E+04    0.25062E+03   -0.17953E+03 29745   0.161E+02    0.687E+01
DAV:   4    -0.174880818876E+04    0.83033E+02   -0.56144E+02 26160   0.571E+01    0.301E+01
DAV:   5    -0.176217987915E+04   -0.13372E+02   -0.22317E+02 25605   0.288E+01    0.265E+01
DAV:   6    -0.176079404775E+04    0.13858E+01   -0.76022E+01 29280   0.149E+01    0.160E+01
DAV:   7    -0.176264370715E+04   -0.18497E+01   -0.35383E+01 26535   0.252E+01    0.131E+01
DAV:   8    -0.176233569916E+04    0.30801E+00   -0.21184E+01 28320   0.167E+01    0.992E+00
DAV:   9    -0.176166898450E+04    0.66671E+00   -0.94127E+00 26460   0.732E+00    0.811E+00
DAV:  10    -0.176118947951E+04    0.47950E+00   -0.43328E+00 25530   0.659E+00    0.586E+00
DAV:  11    -0.176116593735E+04    0.23542E-01   -0.11379E+00 26430   0.621E+00    0.410E+00
DAV:  12    -0.176120961263E+04   -0.43675E-01   -0.14624E+00 26445   0.510E+00    0.257E+00
DAV:  13    -0.176121962154E+04   -0.10009E-01   -0.63458E-01 26280   0.455E+00    0.175E+00
DAV:  14    -0.176114071250E+04    0.78909E-01   -0.60333E-01 25800   0.360E+00    0.133E+00
DAV:  15    -0.176112194826E+04    0.18764E-01   -0.24366E-01 26160   0.277E+00    0.886E-01
DAV:  16    -0.176111884683E+04    0.31014E-02   -0.77197E-02 28425   0.112E+00    0.760E-01
DAV:  17    -0.176111975821E+04   -0.91137E-03   -0.33681E-02 27255   0.821E-01    0.630E-01
DAV:  18    -0.176111866283E+04    0.10954E-02   -0.12428E-02 28515   0.582E-01    0.446E-01
DAV:  19    -0.176111648355E+04    0.21793E-02   -0.11078E-02 26130   0.977E-01    0.262E-01
DAV:  20    -0.176111542019E+04    0.10634E-02   -0.11468E-02 26535   0.813E-01    0.184E-01
DAV:  21    -0.176111565341E+04   -0.23323E-03   -0.71996E-03 24555   0.283E-01    0.170E-01
DAV:  22    -0.176111593452E+04   -0.28110E-03   -0.25417E-03 28110   0.168E-01    0.164E-01
DAV:  23    -0.176111601544E+04   -0.80924E-04   -0.65754E-04 23730   0.120E-01    0.108E-01
DAV:  24    -0.176111619847E+04   -0.18303E-03   -0.41522E-04 23190   0.194E-01    0.758E-02
DAV:  25    -0.176111618616E+04    0.12304E-04   -0.44584E-04 22935   0.187E-01    0.481E-02
DAV:  26    -0.176111617272E+04    0.13438E-04   -0.40359E-04 19815   0.661E-02    0.242E-02
DAV:  27    -0.176111615788E+04    0.14844E-04   -0.10707E-04 16095   0.461E-02    0.168E-02
DAV:  28    -0.176111614890E+04    0.89759E-05   -0.46117E-05 15300   0.223E-02
   1 F= -.17611161E+04 E0= -.17609748E+04  d E =-.282666E+00
```

This is critic2's table, with the atoms in order of atomic number. Volumes are in bohr³, each of 0.14818 Å³. The last column has the valence electrons in each basin, and the columns cp, ncp and mult, which label the sites, aren't used. Nor are Pop and Lap, the sums of the whole density and its Laplacian, which the cusps spoil.

```
* Integrated atomic properties
# Integrable properties 1 to 4
# Id   cp   ncp   Name  Z   mult     Volume            Pop             Lap          electrons
  1    1    1      Nb   41  --   1.60254077E+02  4.20663612E+01  5.26482920E-01  1.36950745E+01
  2    2    2      Nb   41  --   1.22629052E+02  5.22623924E+01 -1.07122559E+00  1.29593645E+01
  3    3    3      Nb   41  --   1.22636313E+02  4.38404806E+01 -5.91145395E+00  1.29627253E+01
  4    4    4      Nb   41  --   1.58077530E+02  5.33808631E+01  8.06619971E+00  1.36548507E+01
  5    5    5      Nb   41  --   1.60487238E+02  4.65221361E+01 -1.97465594E+01  1.36983680E+01
  6    6    6      Nb   41  --   1.22693979E+02  5.66108295E+01  2.33698245E-01  1.29602007E+01
  7    7    7      Nb   41  --   1.22671353E+02  4.43061937E+01 -2.62510657E+00  1.29640693E+01
  8    8    8      Nb   41  --   1.59535596E+02  7.54443388E+01 -1.31509661E+01  1.36843226E+01
  9    9    9      Lu   71  --   1.86853482E+02  7.15730798E+01 -5.78418122E-01  2.49576375E+01
  10   10   10     Lu   71  --   1.44091440E+02  1.09261763E+02  6.22384792E+00  2.43243041E+01
  11   11   11     Lu   71  --   1.35013953E+02  7.31286172E+01  2.82379839E-01  2.40668509E+01
  12   12   12     Lu   71  --   1.83852301E+02  2.98649121E+02  1.49565661E+00  2.49318545E+01
  13   13   13     Lu   71  --   1.91876225E+02  7.25395122E+01 -1.73835175E+01  2.50113723E+01
  14   14   14     Lu   71  --   1.83569918E+02  8.14385378E+01  1.52749774E+00  2.49188825E+01
  15   15   15     Lu   71  --   1.70575192E+02  1.29936611E+02 -1.31186455E+00  2.46165316E+01
  16   16   16     Lu   71  --   1.73347644E+02  7.11337807E+01  4.69706878E+00  2.46502599E+01
  17   17   17     Lu   71  --   1.87121474E+02  1.08754674E+02  3.24149258E+00  2.49601627E+01
  18   18   18     Lu   71  --   1.73742088E+02  7.30814848E+01 -5.83374838E+00  2.46724156E+01
  19   19   19     Lu   71  --   1.72510077E+02  8.92785133E+01 -2.39023905E+00  2.46129113E+01
  20   20   20     Lu   71  --   1.83941425E+02  7.12974639E+01 -3.23063248E+00  2.49271302E+01
  21   21   21     Lu   71  --   1.72241799E+02  7.29681948E+01 -1.07495537E+00  2.46223441E+01
  22   22   22     Lu   71  --   1.84285049E+02  2.44137106E+02 -1.85146287E+00  2.49194839E+01
  23   23   23     Lu   71  --   1.72109579E+02  7.27388730E+01 -2.50401949E+00  2.46297611E+01
  24   24   24     Lu   71  --   1.72384853E+02  1.61817755E+02  1.83910969E+00  2.46303323E+01
  25   25   25     Lu   71  --   1.86563223E+02  7.08848681E+01 -3.54491633E+00  2.49529489E+01
  26   26   26     Lu   71  --   1.44022730E+02  8.64746138E+01  3.80760113E+00  2.43229055E+01
  27   27   27     Lu   71  --   1.75177026E+02  8.71604826E+01 -9.17145630E-01  2.45357978E+01
  28   28   28     Lu   71  --   1.34897971E+02  7.42876932E+01  1.25677056E+00  2.40630630E+01
  29   29   29     Lu   71  --   1.83684212E+02  3.76051387E+02  7.07390154E+00  2.49285563E+01
  30   30   30     Lu   71  --   1.69786717E+02  5.84376231E+02 -7.39176383E-01  2.43880210E+01
  31   31   31     Lu   71  --   1.92107696E+02  3.15476248E+02  3.17024315E+01  2.50185969E+01
  32   32   32     Lu   71  --   1.85293663E+02  1.59342141E+02  2.48351610E+00  2.49463659E+01
  33   33   33     Lu   71  --   1.61896960E+02  2.55683451E+02 -1.63823801E+01  2.44441800E+01
  34   34   34     Lu   71  --   1.63661192E+02  7.13483548E+01  2.47281427E+00  2.44541134E+01
  35   35   35     Lu   71  --   1.87052882E+02  7.13920688E+01 -2.67724841E+00  2.49590675E+01
  36   36   36     Lu   71  --   1.74172324E+02  8.23888800E+02 -1.27776488E+00  2.45511173E+01
  37   37   37     Lu   71  --   1.63395309E+02  7.05201127E+01  1.76896239E+01  2.44659744E+01
  38   38   38     Lu   71  --   1.80101591E+02  7.07340168E+01 -2.32584380E+00  2.47602976E+01
  39   39   39     Lu   71  --   1.85527742E+02  2.17847478E+02  3.10047942E+00  2.49526723E+01
  40   40   40     Lu   71  --   1.72930000E+02  7.13585418E+01 -5.17149173E-01  2.46359737E+01
  41   41   41     Lu   71  --   1.74214446E+02  7.06999860E+01  5.20336073E+00  2.45311354E+01
  42   42   42     Lu   71  --   1.85906565E+02  1.03525252E+02  1.84922585E+00  2.49455991E+01
  43   43   43     Lu   71  --   1.71085450E+02  1.23164878E+02 -2.59157224E-01  2.46081966E+01
  44   44   44     Lu   71  --   1.64225995E+02  5.35720412E+02 -1.78138362E+00  2.44681670E+01
  45   45   45     Tl   81  --   2.74950932E+02  8.42477902E+01  4.17675453E+00  1.70730395E+01
  46   46   46     Tl   81  --   2.78444094E+02  5.45895117E+02  2.27573867E-01  1.70546461E+01
  47   47   47     Tl   81  --   2.72225033E+02  9.26553754E+01  1.79422770E+00  1.70748763E+01
  48   48   48     Tl   81  --   2.74562655E+02  1.06182430E+02 -2.21180402E+00  1.70899090E+01
  49    --   --    ??   --  --   2.21994707E+00  4.39213147E-02  2.93621897E-02  4.39242524E-02
  50    --   --    ??   --  --   2.21994707E+00  4.39213147E-02  2.93621897E-02  4.39242524E-02
  51    --   --    ??   --  --   2.21994707E+00  4.39213147E-02  2.93621880E-02  4.39242524E-02
  52    --   --    ??   --  --   2.21994707E+00  4.39213147E-02  2.93621880E-02  4.39242524E-02
  53    --   --    ??   --  --   1.94092932E+00  3.83981679E-02  2.74546472E-05  3.84017380E-02
  54    --   --    ??   --  --   1.94092932E+00  3.83981679E-02  2.74547277E-05  3.84017380E-02
  55    --   --    ??   --  --   1.94092931E+00  3.83981678E-02  2.74547418E-05  3.84017379E-02
  56    --   --    ??   --  --   1.94092931E+00  3.83981678E-02  2.74547864E-05  3.84017379E-02
  57    --   --    ??   --  --   1.43685751E+00  2.78090888E-02  6.98372366E-03  2.78100290E-02
  58    --   --    ??   --  --   1.43685751E+00  2.78090887E-02  6.98372356E-03  2.78100289E-02
  59    --   --    ??   --  --   1.43685751E+00  2.78090887E-02  6.98372357E-03  2.78100290E-02
  60    --   --    ??   --  --   1.43685751E+00  2.78090888E-02  6.98372366E-03  2.78100290E-02
  61    --   --    ??   --  --   1.34692835E+00  2.60092456E-02  9.21486782E-03  2.60059255E-02
  62    --   --    ??   --  --   1.34692835E+00  2.60092456E-02  9.21486755E-03  2.60059255E-02
  63    --   --    ??   --  --   1.34692834E+00  2.60092455E-02  9.21486778E-03  2.60059254E-02
  64    --   --    ??   --  --   1.34692835E+00  2.60092456E-02  9.21486729E-03  2.60059255E-02
  65    --   --    ??   --  --   1.51614699E+00  2.91572141E-02  3.73916849E-02  2.91568707E-02
  66    --   --    ??   --  --   1.51614699E+00  2.91572141E-02  3.73916847E-02  2.91568707E-02
  67    --   --    ??   --  --   1.51614699E+00  2.91572141E-02  3.73916853E-02  2.91568707E-02
  68    --   --    ??   --  --   1.51614699E+00  2.91572141E-02  3.73916851E-02  2.91568707E-02
  69    --   --    ??   --  --   1.09986519E+00  2.05996805E-02 -1.37396485E-03  2.06001674E-02
  70    --   --    ??   --  --   1.09986519E+00  2.05996805E-02 -1.37396485E-03  2.06001674E-02
  71    --   --    ??   --  --   1.09986519E+00  2.05996805E-02 -1.37396501E-03  2.06001674E-02
  72    --   --    ??   --  --   1.09986519E+00  2.05996805E-02 -1.37396500E-03  2.06001674E-02
------------------------------------------------------------------------------------------------
  Sum                            8.51063074E+03  7.28582999E+03 -3.42817147E-09  1.06400003E+03
```

critic2 took 11.5 s, reading the grids included, with 16 threads (AMD EPYC).

The basins hold 1064.000 of the cell's 1064 valence electrons, and fill 1261.15 of its 1261.15 Å³. An atom's charge is the valence count that the calculation gives it, less the electrons N in its basin. Its radius is that of a sphere of the basin's volume.

| Site | Atoms | Fractional position | Valence | N | Charge (e) | Volume (Å³) | Radius (Å) |
| --- | --- | --- | --- | --- | --- | --- | --- |
| Lu1 | 1 | 0.500 0.500 0.212 | 25 | 24.958 | +0.042 | 27.69 | 1.88 |
| Lu2 | 1 | 0.500 0.000 0.078 | 25 | 24.324 | +0.676 | 21.35 | 1.72 |
| Lu3 | 1 | 0.500 0.500 0.922 | 25 | 24.067 | +0.933 | 20.01 | 1.68 |
| Lu4 | 1 | 0.500 0.000 0.168 | 25 | 24.932 | +0.068 | 27.24 | 1.87 |
| Lu5 | 1 | 0.500 0.500 0.124 | 25 | 25.011 | -0.011 | 28.43 | 1.89 |
| Lu6 | 1 | 0.500 0.000 0.256 | 25 | 24.919 | +0.081 | 27.20 | 1.87 |
| Lu7 | 1 | 0.500 0.500 0.832 | 25 | 24.616 | +0.384 | 25.28 | 1.82 |
| Lu8 | 1 | 0.500 0.000 0.699 | 25 | 24.650 | +0.350 | 25.69 | 1.83 |
| Lu9 | 1 | 0.500 0.500 0.477 | 25 | 24.960 | +0.040 | 27.73 | 1.88 |
| Lu10 | 1 | 0.500 0.000 0.788 | 25 | 24.672 | +0.328 | 25.75 | 1.83 |
| Lu11 | 1 | 0.500 0.500 0.566 | 25 | 24.613 | +0.387 | 25.56 | 1.83 |
| Lu12 | 1 | 0.500 0.000 0.433 | 25 | 24.927 | +0.073 | 27.26 | 1.87 |
| Lu13 | 1 | 0.500 0.500 0.301 | 25 | 24.622 | +0.378 | 25.52 | 1.83 |
| Lu14 | 1 | 0.500 0.000 0.522 | 25 | 24.919 | +0.081 | 27.31 | 1.87 |
| Lu15 | 1 | 0.500 0.500 0.389 | 25 | 24.630 | +0.370 | 25.50 | 1.83 |
| Lu16 | 1 | 0.500 0.500 0.655 | 25 | 24.630 | +0.370 | 25.54 | 1.83 |
| Lu17 | 1 | 0.000 0.000 0.212 | 25 | 24.953 | +0.047 | 27.65 | 1.88 |
| Lu18 | 1 | 0.000 0.500 0.078 | 25 | 24.323 | +0.677 | 21.34 | 1.72 |
| Lu19 | 1 | 0.000 0.500 0.611 | 25 | 24.536 | +0.464 | 25.96 | 1.84 |
| Lu20 | 1 | 0.000 0.000 0.922 | 25 | 24.063 | +0.937 | 19.99 | 1.68 |
| Lu21 | 1 | 0.000 0.500 0.168 | 25 | 24.929 | +0.071 | 27.22 | 1.87 |
| Lu22 | 1 | 0.000 0.500 0.876 | 25 | 24.388 | +0.612 | 25.16 | 1.82 |
| Lu23 | 1 | 0.000 0.000 0.124 | 25 | 25.019 | -0.019 | 28.47 | 1.89 |
| Lu24 | 1 | 0.000 0.500 0.256 | 25 | 24.946 | +0.054 | 27.46 | 1.87 |
| Lu25 | 1 | 0.000 0.000 0.832 | 25 | 24.444 | +0.556 | 23.99 | 1.79 |
| Lu26 | 1 | 0.000 0.500 0.700 | 25 | 24.454 | +0.546 | 24.25 | 1.80 |
| Lu27 | 1 | 0.000 0.000 0.477 | 25 | 24.959 | +0.041 | 27.72 | 1.88 |
| Lu28 | 1 | 0.000 0.500 0.345 | 25 | 24.551 | +0.449 | 25.81 | 1.83 |
| Lu29 | 1 | 0.000 0.500 0.788 | 25 | 24.466 | +0.534 | 24.21 | 1.79 |
| Lu30 | 1 | 0.000 0.000 0.566 | 25 | 24.760 | +0.240 | 26.69 | 1.85 |
| Lu31 | 1 | 0.000 0.500 0.433 | 25 | 24.953 | +0.047 | 27.49 | 1.87 |
| Lu32 | 1 | 0.000 0.000 0.301 | 25 | 24.636 | +0.364 | 25.63 | 1.83 |
| Lu33 | 1 | 0.000 0.000 0.744 | 25 | 24.531 | +0.469 | 25.82 | 1.83 |
| Lu34 | 1 | 0.000 0.500 0.522 | 25 | 24.946 | +0.054 | 27.55 | 1.87 |
| Lu35 | 1 | 0.000 0.000 0.389 | 25 | 24.608 | +0.392 | 25.35 | 1.82 |
| Lu36 | 1 | 0.000 0.000 0.655 | 25 | 24.468 | +0.532 | 24.34 | 1.80 |
| Nb1 | 1 | 0.500 0.500 0.042 | 13 | 13.695 | -0.695 | 23.75 | 1.78 |
| Nb2 | 1 | 0.500 0.500 0.985 | 13 | 12.959 | +0.041 | 18.17 | 1.63 |
| Nb3 | 1 | 0.500 0.000 0.015 | 13 | 12.963 | +0.037 | 18.17 | 1.63 |
| Nb4 | 1 | 0.500 0.000 0.958 | 13 | 13.655 | -0.655 | 23.42 | 1.77 |
| Nb5 | 1 | 0.000 0.000 0.042 | 13 | 13.698 | -0.698 | 23.78 | 1.78 |
| Nb6 | 1 | 0.000 0.000 0.985 | 13 | 12.960 | +0.040 | 18.18 | 1.63 |
| Nb7 | 1 | 0.000 0.500 0.015 | 13 | 12.964 | +0.036 | 18.18 | 1.63 |
| Nb8 | 1 | 0.000 0.500 0.958 | 13 | 13.684 | -0.684 | 23.64 | 1.78 |
| Tl1 | 1 | 0.500 0.000 0.611 | 15 | 17.073 | -2.073 | 40.74 | 2.13 |
| Tl2 | 1 | 0.500 0.000 0.876 | 15 | 17.055 | -2.055 | 41.26 | 2.14 |
| Tl3 | 1 | 0.500 0.000 0.345 | 15 | 17.075 | -2.075 | 40.34 | 2.13 |
| Tl4 | 1 | 0.500 0.500 0.744 | 15 | 17.090 | -2.090 | 40.69 | 2.13 |

The density also has 24 maxima away from the nuclei, whose 0.74 electrons a cell belong to no atom here. The largest holds 0.04.

For an error bar the charges were found again in r²SCAN with lighter settings: 500 eV, a 5×5×1 mesh, a grid of 72×72×768 points and no rVV10.

```
* Integrated atomic properties
# Integrable properties 1 to 4
# Id   cp   ncp   Name  Z   mult     Volume            Pop             Lap          electrons
  1    1    1      Nb   41  --   1.59999670E+02  4.02988434E+01 -1.27393016E+01  1.36887742E+01
  2    2    2      Nb   41  --   1.23198959E+02  4.07931762E+01 -6.70689012E-01  1.29753339E+01
  3    3    3      Nb   41  --   1.23100423E+02  4.62964783E+01  9.52954786E-01  1.29746421E+01
  4    4    4      Nb   41  --   1.58796652E+02  6.06904818E+01 -2.25443371E+00  1.36661398E+01
  5    5    5      Nb   41  --   1.60298058E+02  4.07200342E+01 -3.41067705E-01  1.36931080E+01
  6    6    6      Nb   41  --   1.23256455E+02  4.13413624E+01  8.26202318E-01  1.29757348E+01
  7    7    7      Nb   41  --   1.23316736E+02  4.70278167E+01  1.58911072E+00  1.29830290E+01
  8    8    8      Nb   41  --   1.60118145E+02  9.47345216E+01 -2.02818865E+00  1.36930459E+01
  9    9    9      Lu   71  --   1.88175669E+02  1.53573386E+02  1.54677969E+01  2.49821825E+01
  10   10   10     Lu   71  --   1.44284695E+02  1.33665780E+02  9.03746607E-01  2.43215338E+01
  11   11   11     Lu   71  --   1.34452988E+02  7.71581414E+01  1.18473736E+00  2.40503468E+01
  12   12   12     Lu   71  --   1.85381969E+02  9.36014351E+01 -5.06304629E+00  2.49606905E+01
  13   13   13     Lu   71  --   1.92131629E+02  2.81800406E+02  2.02021107E+01  2.50189458E+01
  14   14   14     Lu   71  --   1.85668305E+02  5.23466117E+02 -6.52190076E+01  2.49578060E+01
  15   15   15     Lu   71  --   1.73316935E+02  1.41154064E+02 -1.83410551E+01  2.46694176E+01
  16   16   16     Lu   71  --   1.77291765E+02  1.38253972E+02 -7.71988128E+00  2.47268702E+01
  17   17   17     Lu   71  --   1.88885384E+02  6.96100118E+01  5.26973667E+00  2.49914838E+01
  18   18   18     Lu   71  --   1.74214210E+02  4.41440395E+02 -1.18642796E+01  2.46801030E+01
  19   19   19     Lu   71  --   1.73670689E+02  2.98918166E+02 -8.52710950E+00  2.46346507E+01
  20   20   20     Lu   71  --   1.86411974E+02  6.96063226E+01 -5.85040413E+01  2.49739155E+01
  21   21   21     Lu   71  --   1.74142061E+02  4.28646169E+02 -1.41237124E+01  2.46582906E+01
  22   22   22     Lu   71  --   1.86364627E+02  9.87438192E+01 -5.27048207E+00  2.49582894E+01
  23   23   23     Lu   71  --   1.73196363E+02  7.12302405E+01 -9.24488206E-02  2.46504084E+01
  24   24   24     Lu   71  --   1.73367635E+02  1.18178968E+02 -1.69005548E+01  2.46474489E+01
  25   25   25     Lu   71  --   1.88009368E+02  8.35879524E+01  4.44234686E+00  2.49802052E+01
  26   26   26     Lu   71  --   1.44224352E+02  9.82907903E+01  1.01270077E+00  2.43199509E+01
  27   27   27     Lu   71  --   1.74073465E+02  3.30385564E+02 -5.09008182E+00  2.45166203E+01
  28   28   28     Lu   71  --   1.34310196E+02  7.91075122E+01 -6.61290077E-01  2.40460919E+01
  29   29   29     Lu   71  --   1.85288096E+02  7.77620421E+01 -5.42977242E-01  2.49583153E+01
  30   30   30     Lu   71  --   1.68167696E+02  8.43297963E+01  2.34441439E-01  2.43599593E+01
  31   31   31     Lu   71  --   1.92354875E+02  9.25588094E+01 -8.93183386E+00  2.50258765E+01
  32   32   32     Lu   71  --   1.83408692E+02  1.19775756E+02  5.11416206E+00  2.49113057E+01
  33   33   33     Lu   71  --   1.62942745E+02  9.68470566E+01 -3.37047869E-01  2.44642876E+01
  34   34   34     Lu   71  --   1.64860774E+02  7.22557423E+01  5.65500203E-02  2.44769830E+01
  35   35   35     Lu   71  --   1.88683812E+02  7.38690514E+01 -1.97300439E-01  2.49881175E+01
  36   36   36     Lu   71  --   1.73257538E+02  8.27284606E+01 -5.76431011E+00  2.45363973E+01
  37   37   37     Lu   71  --   1.64733723E+02  7.58501898E+01 -3.56169664E-01  2.44915268E+01
  38   38   38     Lu   71  --   1.77044525E+02  7.77067226E+01 -1.53730089E+00  2.47014696E+01
  39   39   39     Lu   71  --   1.83602875E+02  7.54918067E+01  8.78368066E-01  2.49165930E+01
  40   40   40     Lu   71  --   1.75358970E+02  1.66249537E+02 -8.92724974E+00  2.46820486E+01
  41   41   41     Lu   71  --   1.72995759E+02  6.92549309E+01  5.79850964E-01  2.45081309E+01
  42   42   42     Lu   71  --   1.84037123E+02  7.25805343E+01  8.78338659E+00  2.49111818E+01
  43   43   43     Lu   71  --   1.72192178E+02  6.92308941E+01 -9.93217104E-01  2.46291411E+01
  44   44   44     Lu   71  --   1.65480524E+02  7.87942779E+01 -1.35598666E+00  2.44917817E+01
  45   45   45     Tl   81  --   2.74715448E+02  1.34955174E+02  1.26076729E+01  1.70717660E+01
  46   46   46     Tl   81  --   2.78184108E+02  1.04953139E+02  1.34285050E+01  1.70555708E+01
  47   47   47     Tl   81  --   2.72099534E+02  1.26221337E+03  1.35880965E+02  1.70759763E+01
  48   48   48     Tl   81  --   2.74425287E+02  3.43090425E+02  3.49559597E+01  1.70909652E+01
  49    --   --    ??   --  --   7.57042718E-01  1.51186286E-02 -3.21635761E-03  1.51158569E-02
  50    --   --    ??   --  --   7.57042719E-01  1.51186286E-02 -3.21635762E-03  1.51158569E-02
  51    --   --    ??   --  --   7.57042717E-01  1.51186286E-02 -3.21635760E-03  1.51158569E-02
  52    --   --    ??   --  --   7.57042718E-01  1.51186286E-02 -3.21635761E-03  1.51158569E-02
  53    --   --    ??   --  --   8.52660913E-01  1.70273345E-02 -1.45772581E-03  1.70290502E-02
  54    --   --    ??   --  --   8.52660912E-01  1.70273345E-02 -1.45772584E-03  1.70290502E-02
  55    --   --    ??   --  --   8.52660911E-01  1.70273345E-02 -1.45772581E-03  1.70290502E-02
  56    --   --    ??   --  --   8.52660912E-01  1.70273345E-02 -1.45772584E-03  1.70290502E-02
  57    --   --    ??   --  --   3.67556408E-01  7.14758273E-03 -3.44911974E-04  7.14937695E-03
  58    --   --    ??   --  --   3.67556393E-01  7.14758244E-03 -3.44911964E-04  7.14937666E-03
  59    --   --    ??   --  --   3.67556400E-01  7.14758258E-03 -3.44911963E-04  7.14937679E-03
  60    --   --    ??   --  --   3.67556398E-01  7.14758254E-03 -3.44911973E-04  7.14937675E-03
  61    --   --    ??   --  --   1.25429032E-01  2.43110342E-03 -5.74343555E-04  2.43040882E-03
  62    --   --    ??   --  --   1.25429031E-01  2.43110341E-03 -5.74343568E-04  2.43040881E-03
  63    --   --    ??   --  --   1.25429030E-01  2.43110339E-03 -5.74343566E-04  2.43040878E-03
  64    --   --    ??   --  --   1.25429030E-01  2.43110339E-03 -5.74343554E-04  2.43040878E-03
  65    --   --    ??   --  --   7.17429981E-01  1.39057273E-02  1.68131042E-03  1.39214183E-02
  66    --   --    ??   --  --   7.17429981E-01  1.39057273E-02  1.68131042E-03  1.39214183E-02
  67    --   --    ??   --  --   7.17429981E-01  1.39057273E-02  1.68131038E-03  1.39214183E-02
  68    --   --    ??   --  --   7.17429981E-01  1.39057273E-02  1.68131045E-03  1.39214183E-02
  69    --   --    ??   --  --   2.48250429E-02  4.67277495E-04  3.65301855E-05  4.67211572E-04
  70    --   --    ??   --  --   2.48250429E-02  4.67277496E-04  3.65301719E-05  4.67211573E-04
  71    --   --    ??   --  --   2.48250428E-02  4.67277493E-04  3.65301841E-05  4.67211570E-04
  72    --   --    ??   --  --   2.48250428E-02  4.67277494E-04  3.65301702E-05  4.67211570E-04
  73    --   --    ??   --  --   4.09484452E-01  7.70848048E-03 -4.04596625E-04  7.71576366E-03
  74    --   --    ??   --  --   4.09484451E-01  7.70848047E-03 -4.04596620E-04  7.71576365E-03
  75    --   --    ??   --  --   4.09484452E-01  7.70848049E-03 -4.04596613E-04  7.71576367E-03
  76    --   --    ??   --  --   4.09484452E-01  7.70848048E-03 -4.04596608E-04  7.71576366E-03
  77    --   --    ??   --  --   2.98424145E-02  5.60119990E-04 -3.00516988E-05  5.60010690E-04
  78    --   --    ??   --  --   2.98424144E-02  5.60119988E-04 -3.00516986E-05  5.60010689E-04
  79    --   --    ??   --  --   2.98424142E-02  5.60119985E-04 -3.00516997E-05  5.60010686E-04
  80    --   --    ??   --  --   2.98424141E-02  5.60119984E-04 -3.00516997E-05  5.60010684E-04
------------------------------------------------------------------------------------------------
  Sum                            8.51063074E+03  7.37307711E+03 -1.05291294E-09  1.06400001E+03
```

critic2 took 7.1 s, reading the grids included, with 16 threads (AMD EPYC).

The error bar is the size of the change in each element's mean. It covers the settings, but neither the functional nor the choice of how to divide space.

| Element | First run (e) | Lighter settings (e) | ± |
| --- | --- | --- | --- |
| Lu | +0.323 | +0.311 | 0.011 |
| Nb | -0.322 | -0.331 | 0.009 |
| Tl | -2.073 | -2.074 | 0.000 |

Hirshfeld's rule divides space otherwise. It shares the density at each point among the atoms in proportion to their free, neutral densities, and usually gives smaller charges. Here it was applied to the smooth valence density of the first run.

```
* Integrated atomic properties
# Integrable properties 1 to 4
# Id   cp   ncp   Name  Z   mult     Volume            Pop             Lap          electrons
  1    1    1      Nb   41  --   1.33620816E+02  4.13653481E+01 -7.31006153E-02  1.30136748E+01
  2    2    2      Nb   41  --   1.23885987E+02  5.23003535E+01  2.42019732E-03  1.29999016E+01
  3    3    3      Nb   41  --   1.23865587E+02  4.38763274E+01  9.61781786E-03  1.30011762E+01
  4    4    4      Nb   41  --   1.34224601E+02  5.27307637E+01 -1.11975634E-01  1.30239706E+01
  5    5    5      Nb   41  --   1.33699733E+02  4.58176771E+01 -7.64800915E-02  1.30136987E+01
  6    6    6      Nb   41  --   1.23923487E+02  5.66479396E+01 -1.44572168E-03  1.29998729E+01
  7    7    7      Nb   41  --   1.23847855E+02  4.43409412E+01  8.34282473E-03  1.30014148E+01
  8    8    8      Nb   41  --   1.33992216E+02  7.47597288E+01 -1.13739497E-01  1.30190376E+01
  9    9    9      Lu   71  --   1.88673207E+02  7.16088086E+01  3.21478068E-01  2.49933820E+01
  10   10   10     Lu   71  --   1.71977350E+02  1.09960816E+02  1.00908219E-01  2.50013461E+01
  11   11   11     Lu   71  --   1.76212139E+02  7.40657251E+01  6.14509176E-01  2.49748905E+01
  12   12   12     Lu   71  --   1.88004038E+02  2.98724882E+02 -2.64370836E-01  2.50076227E+01
  13   13   13     Lu   71  --   1.89320292E+02  7.25069045E+01  5.67919623E-01  2.49783967E+01
  14   14   14     Lu   71  --   1.88816190E+02  8.15362150E+01  7.25106429E-02  2.50163897E+01
  15   15   15     Lu   71  --   1.90671165E+02  1.30320157E+02  6.05683053E-01  2.49910745E+01
  16   16   16     Lu   71  --   1.91684169E+02  7.14787669E+01  5.50291217E-01  2.49864910E+01
  17   17   17     Lu   71  --   1.88816432E+02  1.08788904E+02  6.31723335E-02  2.49943204E+01
  18   18   18     Lu   71  --   1.90851248E+02  7.34054173E+01  3.77971230E-01  2.49875926E+01
  19   19   19     Lu   71  --   1.91898008E+02  8.96455118E+01  3.15062864E-01  2.49714003E+01
  20   20   20     Lu   71  --   1.88697231E+02  7.13862005E+01  2.12735721E-01  2.50156859E+01
  21   21   21     Lu   71  --   1.91001578E+02  7.33251376E+01  6.95324626E-01  2.49707506E+01
  22   22   22     Lu   71  --   1.89424452E+02  2.44233245E+02 -4.76237100E-01  2.50154479E+01
  23   23   23     Lu   71  --   1.90339892E+02  7.30897783E+01  7.81873378E-01  2.49717997E+01
  24   24   24     Lu   71  --   1.91830346E+02  1.62183034E+02  5.02703194E-01  2.49868574E+01
  25   25   25     Lu   71  --   1.88654251E+02  7.09253495E+01  3.28692272E-01  2.49934561E+01
  26   26   26     Lu   71  --   1.72007614E+02  8.71767259E+01  2.12738009E-01  2.50031437E+01
  27   27   27     Lu   71  --   1.94622923E+02  8.75429647E+01  7.85543695E-01  2.49002558E+01
  28   28   28     Lu   71  --   1.76234000E+02  7.52275089E+01  6.11166847E-01  2.49738166E+01
  29   29   29     Lu   71  --   1.87994930E+02  3.76130241E+02 -5.93599913E-01  2.50074137E+01
  30   30   30     Lu   71  --   1.96155875E+02  5.84875975E+02 -5.69324982E-01  2.48693253E+01
  31   31   31     Lu   71  --   1.89298113E+02  3.15437174E+02 -4.41824609E-01  2.49791608E+01
  32   32   32     Lu   71  --   1.88667747E+02  1.59404096E+02 -2.50484536E-01  2.50082432E+01
  33   33   33     Lu   71  --   1.90498803E+02  2.56228108E+02  9.75226591E-02  2.49798959E+01
  34   34   34     Lu   71  --   1.91571404E+02  7.18768211E+01  5.48621486E-01  2.49737233E+01
  35   35   35     Lu   71  --   1.88811713E+02  7.14273969E+01  2.20341472E-01  2.49944381E+01
  36   36   36     Lu   71  --   1.92826939E+02  8.24261253E+02 -1.53096251E+00  2.49055676E+01
  37   37   37     Lu   71  --   1.90693547E+02  7.10377920E+01  3.92304523E-01  2.49752218E+01
  38   38   38     Lu   71  --   1.91890948E+02  7.09531454E+01  3.89385689E-01  2.49711908E+01
  39   39   39     Lu   71  --   1.88548327E+02  2.17902182E+02 -4.05314154E-01  2.50073131E+01
  40   40   40     Lu   71  --   1.90997597E+02  7.17020871E+01  6.97717902E-01  2.49710181E+01
  41   41   41     Lu   71  --   1.93643811E+02  7.10860336E+01  5.52874085E-01  2.48992099E+01
  42   42   42     Lu   71  --   1.89257327E+02  1.03586510E+02  1.16019296E-01  2.50068273E+01
  43   43   43     Lu   71  --   1.90353755E+02  1.23537059E+02  5.85871786E-01  2.49713268E+01
  44   44   44     Lu   71  --   1.91740473E+02  5.36238161E+02 -1.00852876E+00  2.49773715E+01
  45   45   45     Tl   81  --   1.71938142E+02  8.22987170E+01 -1.37223449E+00  1.51762403E+01
  46   46   46     Tl   81  --   1.73105360E+02  5.43958337E+02 -1.40123458E+00  1.51686891E+01
  47   47   47     Tl   81  --   1.70599582E+02  9.07023063E+01 -1.06789082E+00  1.51752318E+01
  48   48   48     Tl   81  --   1.71239544E+02  1.04215464E+02 -1.58257538E+00  1.51757510E+01
------------------------------------------------------------------------------------------------
  Sum                            8.51063074E+03  7.28582999E+03 -3.18339036E-07  1.06400003E+03
```

critic2 took 28.3 s, reading the grids included, with 16 threads (AMD EPYC).

| Element | Valence | Mean N | Hirshfeld charge (e) | Bader charge (e) |
| --- | --- | --- | --- | --- |
| Lu | 25 | 24.979 | +0.021 | +0.323 |
| Nb | 13 | 13.009 | -0.009 | -0.322 |
| Tl | 15 | 15.174 | -0.174 | -2.073 |

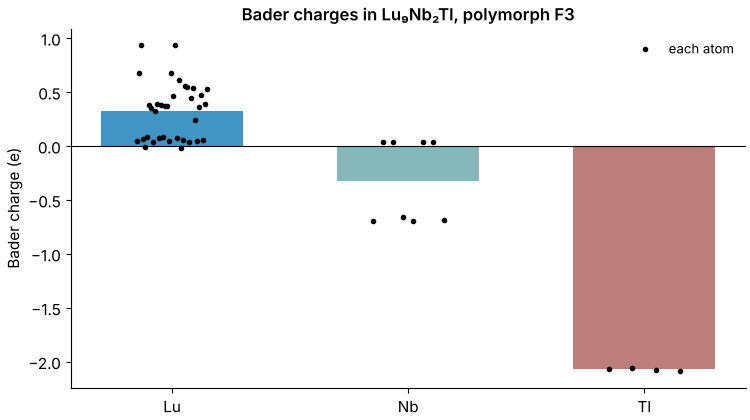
Ordering F3-153 (Pmm2). The Bader charge of each atom (dots) and each element's mean (bars).

Neighbours are pairs with no third atom in the sphere that they span, and within 1.2 times either atom's nearest distance, with each distance scaled by the two covalent radii. A contact with under a fifth of the density of the densest one between the same elements is left out, as is one whose line dips twice. Along each pair's straight line the density of all electrons was interpolated, and its least value found. That lies close to the bond critical point of an unbent bond. It is low where closed shells touch, and higher where electrons are shared. Its place divides the distance into two radii.

| Pair | Distance (Å) | In the cell | Least density (e/Å³) | First radius (Å) | Second radius (Å) |
| --- | --- | --- | --- | --- | --- |
| Nb1–Nb7 | 2.817 | 2 | 0.306 | 1.41 | 1.41 |
| Nb2–Nb8 | 2.817 | 2 | 0.305 | 1.41 | 1.41 |
| Nb1–Nb3 | 2.818 | 2 | 0.305 | 1.41 | 1.41 |
| Nb6–Nb8 | 2.818 | 2 | 0.305 | 1.41 | 1.41 |
| Nb4–Nb6 | 2.820 | 2 | 0.302 | 1.41 | 1.41 |
| Nb2–Nb4 | 2.821 | 2 | 0.302 | 1.41 | 1.41 |
| Nb3–Nb5 | 2.821 | 2 | 0.304 | 1.41 | 1.41 |
| Nb5–Nb7 | 2.821 | 2 | 0.304 | 1.41 | 1.41 |
| Nb3–Nb6 | 2.909 | 2 | 0.270 | 1.45 | 1.45 |
| Nb2–Nb7 | 2.911 | 2 | 0.270 | 1.46 | 1.46 |
| Nb6–Nb7 | 2.911 | 2 | 0.270 | 1.46 | 1.46 |
| Nb2–Nb3 | 2.912 | 2 | 0.270 | 1.46 | 1.46 |
| Nb7–Nb8 | 3.136 | 1 | 0.230 | 1.54 | 1.60 |
| Nb1–Nb2 | 3.137 | 1 | 0.229 | 1.60 | 1.54 |
| Nb3–Nb4 | 3.141 | 1 | 0.230 | 1.54 | 1.60 |
| Nb5–Nb6 | 3.142 | 1 | 0.228 | 1.60 | 1.54 |
| Lu2–Nb5 | 3.100 | 2 | 0.179 | 1.49 | 1.61 |
| Lu18–Nb5 | 3.102 | 2 | 0.179 | 1.49 | 1.61 |
| Lu2–Nb1 | 3.105 | 2 | 0.178 | 1.49 | 1.61 |
| Lu3–Nb4 | 3.106 | 2 | 0.183 | 1.49 | 1.62 |
| Lu18–Nb1 | 3.106 | 2 | 0.179 | 1.49 | 1.62 |
| Lu20–Nb4 | 3.106 | 2 | 0.183 | 1.49 | 1.62 |
| Lu3–Nb8 | 3.109 | 2 | 0.179 | 1.49 | 1.62 |
| Lu20–Nb8 | 3.111 | 2 | 0.178 | 1.49 | 1.62 |
| Lu2–Nb3 | 3.457 | 1 | 0.159 | 1.59 | 1.87 |
| Lu18–Nb7 | 3.460 | 1 | 0.159 | 1.56 | 1.90 |
| Lu3–Nb2 | 3.464 | 1 | 0.160 | 1.56 | 1.91 |
| Lu20–Nb6 | 3.467 | 1 | 0.160 | 1.56 | 1.91 |
| Lu19–Tl1 | 3.388 | 4 | 0.139 | 1.52 | 1.86 |
| Lu22–Tl2 | 3.388 | 4 | 0.140 | 1.52 | 1.86 |
| Lu28–Tl3 | 3.388 | 4 | 0.139 | 1.52 | 1.86 |
| Lu33–Tl4 | 3.388 | 4 | 0.139 | 1.52 | 1.86 |
| Lu35–Tl3 | 3.389 | 2 | 0.131 | 1.53 | 1.86 |
| Lu15–Tl3 | 3.397 | 2 | 0.130 | 1.53 | 1.87 |
| Lu25–Tl2 | 3.397 | 2 | 0.130 | 1.53 | 1.87 |
| Lu7–Tl2 | 3.400 | 2 | 0.128 | 1.53 | 1.87 |
| Lu26–Tl4 | 3.400 | 2 | 0.129 | 1.53 | 1.87 |
| Lu8–Tl4 | 3.412 | 2 | 0.127 | 1.54 | 1.88 |
| Lu10–Tl4 | 3.413 | 2 | 0.127 | 1.54 | 1.88 |
| Lu16–Tl1 | 3.414 | 2 | 0.126 | 1.54 | 1.88 |
| Lu13–Tl3 | 3.415 | 2 | 0.128 | 1.54 | 1.88 |
| Lu32–Tl3 | 3.417 | 2 | 0.127 | 1.54 | 1.88 |
| Lu11–Tl1 | 3.418 | 2 | 0.127 | 1.54 | 1.88 |
| Lu36–Tl1 | 3.418 | 2 | 0.127 | 1.54 | 1.88 |
| Lu29–Tl4 | 3.423 | 2 | 0.127 | 1.54 | 1.88 |
| Lu30–Tl1 | 3.431 | 2 | 0.126 | 1.54 | 1.89 |
| Lu20–Tl2 | 3.484 | 2 | 0.113 | 1.57 | 1.92 |
| Lu3–Tl2 | 3.486 | 2 | 0.113 | 1.57 | 1.92 |
| Lu1–Lu17 | 3.388 | 4 | 0.120 | 1.69 | 1.69 |
| Lu10–Lu29 | 3.388 | 4 | 0.120 | 1.69 | 1.69 |
| Lu10–Lu33 | 3.388 | 2 | 0.110 | 1.69 | 1.69 |
| Lu11–Lu30 | 3.388 | 4 | 0.119 | 1.69 | 1.69 |
| Lu12–Lu31 | 3.388 | 4 | 0.123 | 1.69 | 1.69 |
| Lu13–Lu32 | 3.388 | 4 | 0.120 | 1.69 | 1.69 |
| Lu14–Lu34 | 3.388 | 4 | 0.122 | 1.69 | 1.69 |
| Lu15–Lu35 | 3.388 | 4 | 0.119 | 1.69 | 1.69 |
| Lu16–Lu36 | 3.388 | 4 | 0.119 | 1.69 | 1.69 |
| Lu18–Lu2 | 3.388 | 4 | 0.128 | 1.69 | 1.69 |
| Lu20–Lu3 | 3.388 | 4 | 0.128 | 1.69 | 1.69 |
| Lu21–Lu4 | 3.388 | 4 | 0.123 | 1.69 | 1.69 |
| Lu23–Lu5 | 3.388 | 4 | 0.121 | 1.69 | 1.69 |
| Lu24–Lu6 | 3.388 | 4 | 0.123 | 1.69 | 1.69 |
| Lu25–Lu7 | 3.388 | 4 | 0.120 | 1.69 | 1.69 |
| Lu26–Lu8 | 3.388 | 4 | 0.119 | 1.69 | 1.69 |
| Lu27–Lu9 | 3.388 | 4 | 0.120 | 1.69 | 1.69 |
| Lu21–Lu23 | 3.394 | 2 | 0.125 | 1.70 | 1.70 |
| Lu22–Lu25 | 3.397 | 2 | 0.112 | 1.70 | 1.70 |
| Lu23–Lu4 | 3.397 | 2 | 0.124 | 1.70 | 1.70 |
| Lu22–Lu7 | 3.398 | 2 | 0.110 | 1.70 | 1.70 |
| Lu28–Lu35 | 3.398 | 2 | 0.110 | 1.70 | 1.70 |
| Lu29–Lu33 | 3.399 | 2 | 0.111 | 1.70 | 1.70 |
| Lu31–Lu9 | 3.401 | 2 | 0.124 | 1.70 | 1.70 |
| Lu13–Lu28 | 3.405 | 2 | 0.109 | 1.70 | 1.70 |
| Lu15–Lu28 | 3.405 | 2 | 0.110 | 1.70 | 1.70 |
| Lu21–Lu5 | 3.405 | 2 | 0.124 | 1.70 | 1.70 |
| Lu12–Lu15 | 3.406 | 2 | 0.130 | 1.70 | 1.70 |
| Lu29–Lu7 | 3.406 | 2 | 0.129 | 1.70 | 1.70 |
| Lu11–Lu19 | 3.408 | 2 | 0.109 | 1.70 | 1.70 |
| Lu36–Lu8 | 3.408 | 2 | 0.130 | 1.70 | 1.70 |
| Lu4–Lu5 | 3.409 | 2 | 0.124 | 1.70 | 1.70 |
| Lu14–Lu30 | 3.409 | 2 | 0.130 | 1.70 | 1.70 |
| Lu25–Lu29 | 3.409 | 2 | 0.121 | 1.70 | 1.70 |
| Lu28–Lu32 | 3.409 | 2 | 0.109 | 1.70 | 1.70 |
| Lu32–Lu6 | 3.410 | 2 | 0.130 | 1.71 | 1.71 |
| Lu1–Lu24 | 3.412 | 2 | 0.123 | 1.71 | 1.71 |
| Lu17–Lu4 | 3.412 | 2 | 0.122 | 1.71 | 1.71 |
| Lu12–Lu35 | 3.413 | 2 | 0.130 | 1.71 | 1.71 |
| Lu16–Lu8 | 3.413 | 2 | 0.138 | 1.71 | 1.71 |
| Lu27–Lu31 | 3.413 | 2 | 0.123 | 1.71 | 1.71 |
| Lu27–Lu34 | 3.413 | 2 | 0.123 | 1.71 | 1.71 |
| Lu13–Lu6 | 3.414 | 2 | 0.130 | 1.71 | 1.71 |
| Lu12–Lu9 | 3.416 | 2 | 0.122 | 1.71 | 1.71 |
| Lu17–Lu21 | 3.416 | 2 | 0.122 | 1.71 | 1.71 |
| Lu24–Lu32 | 3.416 | 2 | 0.121 | 1.71 | 1.71 |
| Lu1–Lu4 | 3.417 | 2 | 0.122 | 1.71 | 1.71 |
| Lu1–Lu6 | 3.418 | 2 | 0.121 | 1.71 | 1.71 |
| Lu10–Lu7 | 3.418 | 2 | 0.138 | 1.71 | 1.71 |
| Lu13–Lu24 | 3.418 | 2 | 0.121 | 1.71 | 1.71 |
| Lu15–Lu31 | 3.418 | 2 | 0.121 | 1.71 | 1.71 |
| Lu17–Lu24 | 3.418 | 2 | 0.123 | 1.71 | 1.71 |
| Lu10–Lu25 | 3.419 | 2 | 0.129 | 1.71 | 1.71 |
| Lu26–Lu36 | 3.419 | 2 | 0.122 | 1.71 | 1.71 |
| Lu30–Lu34 | 3.419 | 2 | 0.121 | 1.71 | 1.71 |
| Lu1–Lu21 | 3.420 | 2 | 0.122 | 1.71 | 1.71 |
| Lu14–Lu27 | 3.420 | 2 | 0.121 | 1.71 | 1.71 |
| Lu17–Lu6 | 3.421 | 2 | 0.121 | 1.71 | 1.71 |
| Lu16–Lu19 | 3.422 | 2 | 0.107 | 1.71 | 1.71 |
| Lu34–Lu9 | 3.422 | 2 | 0.123 | 1.71 | 1.71 |
| Lu16–Lu26 | 3.423 | 2 | 0.129 | 1.71 | 1.71 |
| Lu19–Lu30 | 3.423 | 2 | 0.108 | 1.71 | 1.71 |
| Lu11–Lu14 | 3.425 | 2 | 0.129 | 1.71 | 1.71 |
| Lu12–Lu27 | 3.425 | 2 | 0.122 | 1.71 | 1.71 |
| Lu26–Lu33 | 3.425 | 2 | 0.106 | 1.71 | 1.71 |
| Lu31–Lu35 | 3.427 | 2 | 0.120 | 1.71 | 1.71 |
| Lu19–Lu36 | 3.428 | 2 | 0.108 | 1.71 | 1.71 |
| Lu14–Lu9 | 3.431 | 2 | 0.121 | 1.72 | 1.72 |
| Lu11–Lu34 | 3.433 | 2 | 0.120 | 1.72 | 1.72 |
| Lu33–Lu8 | 3.435 | 2 | 0.106 | 1.72 | 1.72 |
| Lu18–Lu5 | 3.454 | 2 | 0.113 | 1.73 | 1.73 |
| Lu2–Lu5 | 3.457 | 2 | 0.112 | 1.73 | 1.73 |
| Lu18–Lu23 | 3.466 | 2 | 0.112 | 1.73 | 1.73 |
| Lu2–Lu23 | 3.467 | 2 | 0.112 | 1.73 | 1.73 |
| Lu20–Lu22 | 3.486 | 2 | 0.094 | 1.74 | 1.74 |
| Lu22–Lu3 | 3.486 | 2 | 0.094 | 1.74 | 1.74 |

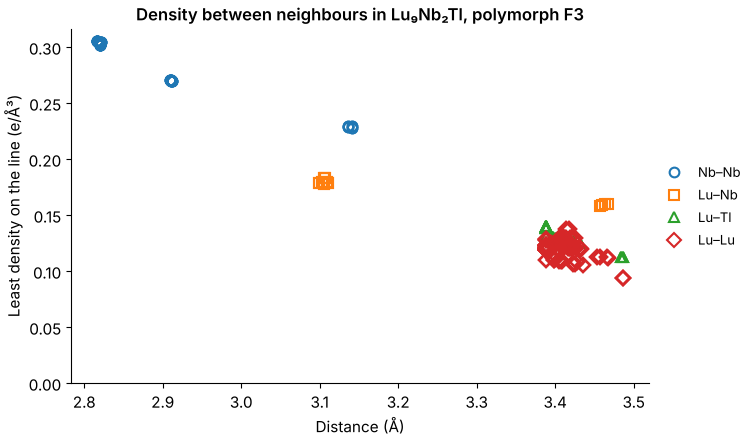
Ordering F3-153 (Pmm2). The least electron density on the straight line between each pair of neighbours, against their distance.

This is the density in e/Å³ along the densest contact of each pair of elements, against the share of the way from the first atom to the second.

| Share | Nb–Nb, 2.82 Å | Lu–Nb, 3.11 Å | Lu–Tl, 3.39 Å | Lu–Lu, 3.41 Å |
| --- | --- | --- | --- | --- |
| 0.15 | 9.25 | 14.8 | 10.7 | 10.4 |
| 0.20 | 4.94 | 5.21 | 3.78 | 3.64 |
| 0.25 | 2.65 | 2.08 | 1.39 | 1.32 |
| 0.30 | 1.32 | 0.84 | 0.53 | 0.508 |
| 0.35 | 0.688 | 0.386 | 0.24 | 0.24 |
| 0.40 | 0.428 | 0.23 | 0.158 | 0.164 |
| 0.45 | 0.33 | 0.188 | 0.14 | 0.142 |
| 0.50 | 0.306 | 0.186 | 0.15 | 0.138 |
| 0.55 | 0.333 | 0.209 | 0.181 | 0.142 |
| 0.60 | 0.434 | 0.271 | 0.244 | 0.164 |
| 0.65 | 0.699 | 0.427 | 0.38 | 0.24 |
| 0.70 | 1.33 | 0.839 | 0.707 | 0.509 |
| 0.75 | 2.67 | 1.84 | 1.63 | 1.32 |
| 0.80 | 4.97 | 3.9 | 4.5 | 3.64 |
| 0.85 | 9.27 | 7.26 | 12.9 | 10.4 |

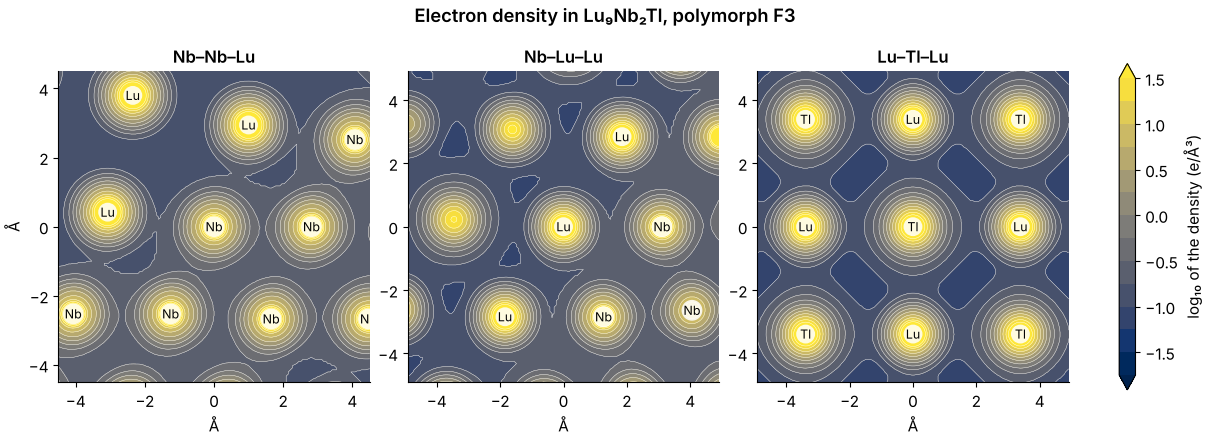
Ordering F3-153 (Pmm2). The density of all electrons in planes through Nb–Nb–Lu, Nb–Lu–Lu and Lu–Tl–Lu, with contours a quarter of a decade apart. Atoms within 0.35 Å of a plane are labelled.

The electron localisation function, ELF, is near 1 where electrons pair, 0.5 in a uniform gas, and near 0 between closed shells. It was found from the smooth valence orbitals on a grid of 30×30×336 points, so it is only qualitative near a nucleus, and means nothing inside the cores. These are its values along the same lines.

| Share | Nb–Nb | Lu–Nb | Lu–Tl | Lu–Lu |
| --- | --- | --- | --- | --- |
| 0.25 | 0.78 | 0.54 | 0.52 | 0.46 |
| 0.30 | 0.58 | 0.34 | 0.30 | 0.25 |
| 0.35 | 0.34 | 0.17 | 0.13 | 0.12 |
| 0.40 | 0.23 | 0.11 | 0.12 | 0.13 |
| 0.45 | 0.23 | 0.14 | 0.24 | 0.25 |
| 0.50 | 0.25 | 0.21 | 0.41 | 0.34 |
| 0.55 | 0.24 | 0.21 | 0.45 | 0.25 |
| 0.60 | 0.25 | 0.19 | 0.39 | 0.13 |
| 0.65 | 0.36 | 0.24 | 0.36 | 0.12 |
| 0.70 | 0.60 | 0.45 | 0.39 | 0.25 |
| 0.75 | 0.79 | 0.71 | 0.31 | 0.46 |

| Pair | Mean ELF where the density is least |
| --- | --- |
| Nb–Nb | 0.26 |
| Lu–Nb | 0.19 |
| Lu–Tl | 0.20 |
| Lu–Lu | 0.23 |

Its maxima above 0.6 that lie over 0.45 Å from every nucleus mark bonding pairs, lone pairs, or the closed outer shell of an anion or a cation. One this close to a heavy atom can lie inside its core. In a void with almost no density the function is unreliable. This is the highest beside each site.

| Nearest site | ELF | Fractional position | Distance (Å) | Next nearest | Its distance (Å) |
| --- | --- | --- | --- | --- | --- |
| Nb6 | 0.85 | 0.000 0.900 0.991 | 0.58 | Nb7 | 2.34 |
| Nb2 | 0.85 | 0.500 0.400 0.991 | 0.58 | Nb3 | 2.33 |
| Nb7 | 0.85 | 0.000 0.600 0.012 | 0.52 | Nb6 | 2.41 |
| Nb3 | 0.85 | 0.500 0.100 0.012 | 0.51 | Nb2 | 2.41 |
| Nb5 | 0.84 | 0.000 0.900 0.048 | 0.56 | Lu18 | 2.55 |
| Nb1 | 0.84 | 0.400 0.500 0.048 | 0.56 | Lu18 | 2.55 |
| Nb8 | 0.84 | 0.000 0.600 0.952 | 0.58 | Lu20 | 2.54 |
| Nb4 | 0.84 | 0.400 0.000 0.961 | 0.51 | Nb6 | 2.32 |
| Lu22 | 0.81 | 0.000 0.500 0.914 | 2.07 | Lu3 | 2.44 |
| Lu28 | 0.79 | 0.000 0.500 0.384 | 2.15 | Lu15 | 2.41 |
| Lu19 | 0.79 | 0.000 0.500 0.571 | 2.15 | Lu11 | 2.41 |
| Lu33 | 0.78 | 0.000 0.000 0.705 | 2.13 | Lu26 | 2.42 |
| Lu5 | 0.77 | 0.000 0.500 0.122 | 2.40 | Lu23 | 2.40 |
| Lu23 | 0.77 | 0.500 0.000 0.122 | 2.40 | Lu5 | 2.40 |
| Lu16 | 0.74 | 0.267 0.733 0.679 | 2.04 | Lu8 | 2.05 |
| Lu7 | 0.74 | 0.733 0.733 0.810 | 2.01 | Lu29 | 2.07 |
| Lu31 | 0.74 | 0.000 0.500 0.476 | 2.36 | Lu9 | 2.40 |
| Lu1 | 0.74 | 0.000 0.500 0.211 | 2.40 | Lu17 | 2.40 |
| Lu4 | 0.74 | 0.500 0.000 0.211 | 2.39 | Lu17 | 2.40 |
| Lu12 | 0.73 | 0.500 0.000 0.476 | 2.38 | Lu27 | 2.40 |
| Lu27 | 0.72 | 0.000 0.000 0.521 | 2.38 | Lu14 | 2.40 |
| Lu15 | 0.72 | 0.500 0.500 0.432 | 2.34 | Lu31 | 2.40 |
| Lu6 | 0.72 | 0.000 0.000 0.256 | 2.40 | Lu24 | 2.40 |
| Lu24 | 0.72 | 0.500 0.500 0.256 | 2.40 | Lu6 | 2.40 |
| Lu9 | 0.72 | 0.500 0.500 0.521 | 2.40 | Lu34 | 2.40 |
| Lu35 | 0.72 | 0.000 0.000 0.432 | 2.36 | Lu12 | 2.40 |
| Lu14 | 0.70 | 0.733 0.767 0.545 | 2.01 | Lu30 | 2.07 |
| Lu17 | 0.66 | 0.233 0.233 0.235 | 2.03 | Lu24 | 2.06 |
| Lu21 | 0.65 | 0.233 0.267 0.190 | 2.02 | Lu17 | 2.07 |
| Lu2 | 0.62 | 0.733 0.767 0.060 | 1.89 | Nb5 | 1.94 |

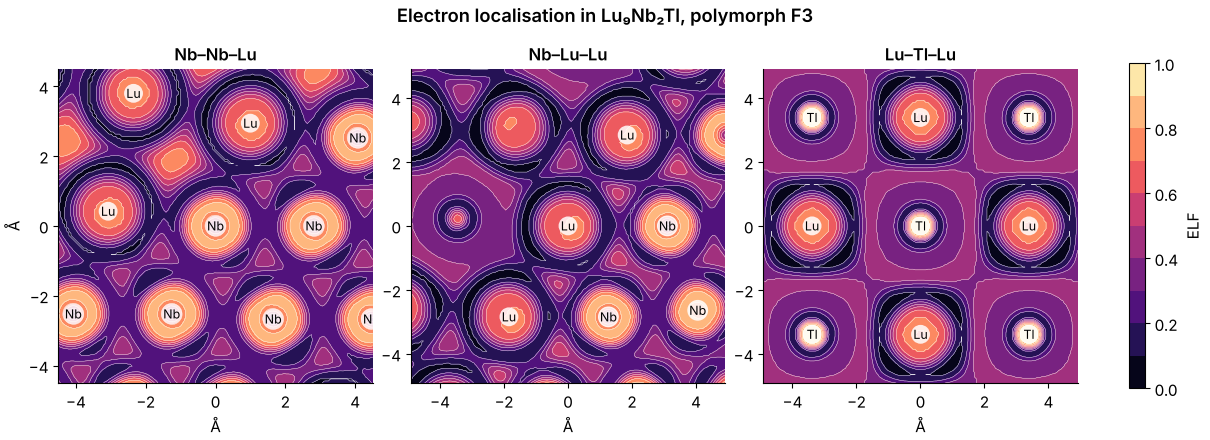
Ordering F3-153 (Pmm2). The electron localisation function of the valence electrons in planes through Nb–Nb–Lu, Nb–Lu–Lu and Lu–Tl–Lu. Atoms within 0.35 Å of a plane are labelled, and values inside their cores mean nothing. Any specks or ragged edges where the density is low are numerical noise.

VASP averages an electron's electrostatic energy in the smooth density over a small sphere round each nucleus. Between atoms of one element, a lower energy tends to bind the core electrons more tightly. It isn't a core level, which also feels exchange and correlation, and the true shape of the atom's own shells inside its sphere. So calculated core levels can split by more or less. These are VASP's values in eV, with the atoms in order of atomic number.

```
 average (electrostatic) potential at core
       1-110.7253       2-110.7029       3-110.6940       4-110.6769       5-110.7253
       6-110.7018       7-110.6936       8-110.7245       9 -39.9140      10 -39.5155
      11 -39.6666      12 -39.8352      13 -39.9639      14 -39.7770      15 -39.9626
      16 -39.9763      17 -39.9017      18 -39.9755      19 -40.1022      20 -39.7768
      21 -40.0993      22 -39.7881      23 -40.0860      24 -39.9771      25 -39.9131
      26 -39.5031      27 -40.5454      28 -39.6729      29 -39.8348      30 -40.6513
      31 -39.9605      32 -39.8191      33 -40.0219      34 -40.0460      35 -39.9001
      36 -40.5367      37 -40.0437      38 -40.1043      39 -39.8200      40 -40.0974
      41 -40.5303      42 -39.8327      43 -40.0878      44 -40.0311      45 -55.5152
      46 -55.5281      47 -55.5437      48 -55.5054
```

| Site | Energy at the core (eV) | Below the element's mean (eV) | Madelung potential of the Bader charges (V) |
| --- | --- | --- | --- |
| Lu1 | -39.914 | -0.07 | +7.83 |
| Lu2 | -39.516 | -0.46 | -7.85 |
| Lu3 | -39.667 | -0.31 | -15.03 |
| Lu4 | -39.835 | -0.14 | +6.61 |
| Lu5 | -39.964 | -0.02 | +4.98 |
| Lu6 | -39.777 | -0.20 | +6.94 |
| Lu7 | -39.963 | -0.02 | -0.43 |
| Lu8 | -39.976 | 0.00 | +0.60 |
| Lu9 | -39.902 | -0.08 | +6.93 |
| Lu10 | -39.975 | 0.00 | +0.62 |
| Lu11 | -40.102 | +0.12 | -1.66 |
| Lu12 | -39.777 | -0.20 | +6.28 |
| Lu13 | -40.099 | +0.12 | -0.10 |
| Lu14 | -39.788 | -0.19 | +5.46 |
| Lu15 | -40.086 | +0.11 | -0.43 |
| Lu16 | -39.977 | 0.00 | -0.11 |
| Lu17 | -39.913 | -0.07 | +7.79 |
| Lu18 | -39.503 | -0.48 | -7.85 |
| Lu19 | -40.545 | +0.57 | -5.89 |
| Lu20 | -39.673 | -0.31 | -15.05 |
| Lu21 | -39.835 | -0.14 | +6.58 |
| Lu22 | -40.651 | +0.67 | -8.23 |
| Lu23 | -39.961 | -0.02 | +5.04 |
| Lu24 | -39.819 | -0.16 | +7.23 |
| Lu25 | -40.022 | +0.04 | -1.52 |
| Lu26 | -40.046 | +0.07 | -0.69 |
| Lu27 | -39.900 | -0.08 | +6.92 |
| Lu28 | -40.537 | +0.56 | -5.29 |
| Lu29 | -40.044 | +0.06 | -0.64 |
| Lu30 | -40.104 | +0.12 | -0.58 |
| Lu31 | -39.820 | -0.16 | +6.57 |
| Lu32 | -40.097 | +0.12 | +0.01 |
| Lu33 | -40.530 | +0.55 | -4.11 |
| Lu34 | -39.833 | -0.15 | +5.75 |
| Lu35 | -40.088 | +0.11 | -0.62 |
| Lu36 | -40.031 | +0.05 | -1.11 |
| Nb1 | -110.725 | +0.02 | -7.60 |
| Nb2 | -110.703 | 0.00 | -19.23 |
| Nb3 | -110.694 | -0.01 | -18.76 |
| Nb4 | -110.677 | -0.03 | -9.46 |
| Nb5 | -110.725 | +0.02 | -7.54 |
| Nb6 | -110.702 | 0.00 | -19.22 |
| Nb7 | -110.694 | -0.01 | -18.76 |
| Nb8 | -110.725 | +0.02 | -9.11 |
| Tl1 | -55.515 | -0.01 | +11.53 |
| Tl2 | -55.528 | +0.01 | +10.07 |
| Tl3 | -55.544 | +0.02 | +12.04 |
| Tl4 | -55.505 | -0.02 | +13.45 |

The Madelung potentials are Ewald sums over point charges at the other nuclei. A higher one binds electrons more tightly, but it leaves out the atom's own charge and the shapes of its neighbours, so it need not follow small shifts. Their energy, E = ½ Σ qV, is -1.32 eV per atom with the Bader charges.

### Ordering F3-361 (Pmm2)

The cell has 48 atoms, and these vectors in Å, which fix the axes x, y and z and all fractional coordinates: a₁ = (4.7902, 0.0000, 0.0000); a₂ = (0.0000, 4.7928, 0.0000); a₃ = (0.0000, 0.0000, 54.9313). The density is that of r²SCAN+rVV10 in VASP at 600 eV, on a 5×5×1 mesh of k-points, and is tabulated on a grid of 80×80×960 points.

```
       N       E                     dE             d eps       ncg     rms          rms(c)
DAV:   1    -0.307792405552E+04   -0.30779E+04   -0.47607E+03 16815   0.208E+02    0.223E+02
DAV:   2    -0.449114824084E+04   -0.14132E+04   -0.24313E+04 17295   0.255E+02    0.533E+02
DAV:   3    -0.390671492829E+04    0.58443E+03   -0.86311E+03 16725   0.309E+02    0.236E+02
DAV:   4    -0.219131580932E+04    0.17154E+04   -0.37609E+03 17595   0.172E+02    0.112E+02
DAV:   5    -0.187025886985E+04    0.32106E+03   -0.11417E+03 15660   0.161E+02    0.486E+01
DAV:   6    -0.181998799611E+04    0.50271E+02   -0.10436E+03 14850   0.794E+01    0.399E+01
DAV:   7    -0.182526497939E+04   -0.52770E+01   -0.26167E+02 15435   0.438E+01    0.335E+01
DAV:   8    -0.182917846555E+04   -0.39135E+01   -0.11983E+02 14820   0.336E+01    0.283E+01
DAV:   9    -0.184370608853E+04   -0.14528E+02   -0.11945E+02 15105   0.198E+01    0.296E+01
DAV:  10    -0.180596676428E+04    0.37739E+02   -0.55989E+01 14865   0.164E+01    0.251E+01
DAV:  11    -0.180037447409E+04    0.55923E+01   -0.25696E+01 15840   0.904E+00    0.248E+01
DAV:  12    -0.179181595151E+04    0.85585E+01   -0.66652E+00 16965   0.512E+00    0.231E+01
DAV:  13    -0.178728282211E+04    0.45331E+01   -0.35044E+00 15165   0.324E+00    0.210E+01
DAV:  14    -0.177951506690E+04    0.77678E+01   -0.51449E+00 15165   0.398E+00    0.192E+01
DAV:  15    -0.176566949486E+04    0.13846E+02   -0.29546E+01 14850   0.108E+01    0.152E+01
DAV:  16    -0.176801973739E+04   -0.23502E+01   -0.11395E+01 14895   0.677E+00    0.117E+01
DAV:  17    -0.176497886406E+04    0.30409E+01   -0.29424E+00 14520   0.363E+00    0.102E+01
DAV:  18    -0.176354392246E+04    0.14349E+01   -0.14519E+00 14880   0.278E+00    0.856E+00
DAV:  19    -0.176166120029E+04    0.18827E+01   -0.30621E+00 14955   0.449E+00    0.631E+00
DAV:  20    -0.176108258353E+04    0.57862E+00   -0.44843E+00 14925   0.573E+00    0.518E+00
DAV:  21    -0.176101732422E+04    0.65259E-01   -0.11709E+00 14760   0.304E+00    0.364E+00
DAV:  22    -0.176101316829E+04    0.41559E-02   -0.45997E-01 14670   0.284E+00    0.256E+00
DAV:  23    -0.176100076198E+04    0.12406E-01   -0.14857E-01 14625   0.139E+00    0.188E+00
DAV:  24    -0.176098749341E+04    0.13269E-01   -0.51817E-02 13515   0.166E+00    0.164E+00
DAV:  25    -0.176098019754E+04    0.72959E-02   -0.66004E-02 14880   0.132E+00    0.143E+00
DAV:  26    -0.176097863808E+04    0.15595E-02   -0.36787E-02 14445   0.872E-01    0.119E+00
DAV:  27    -0.176097953004E+04   -0.89196E-03   -0.20309E-02 15135   0.676E-01    0.106E+00
DAV:  28    -0.176097887543E+04    0.65461E-03   -0.87554E-03 15705   0.365E-01    0.910E-01
DAV:  29    -0.176098252660E+04   -0.36512E-02   -0.90458E-03 14910   0.632E-01    0.714E-01
DAV:  30    -0.176097856790E+04    0.39587E-02   -0.76298E-03 14865   0.627E-01    0.472E-01
DAV:  31    -0.176097886970E+04   -0.30180E-03   -0.18774E-03 14235   0.264E-01    0.390E-01
DAV:  32    -0.176097853411E+04    0.33560E-03   -0.15270E-03 13365   0.195E-01    0.328E-01
DAV:  33    -0.176097872426E+04   -0.19015E-03   -0.85532E-04 14985   0.128E-01    0.284E-01
DAV:  34    -0.176097832799E+04    0.39627E-03   -0.39227E-04 12810   0.110E-01    0.230E-01
DAV:  35    -0.176097762481E+04    0.70318E-03   -0.47486E-04 12690   0.144E-01    0.139E-01
DAV:  36    -0.176097754166E+04    0.83154E-04   -0.74778E-04 12210   0.136E-01    0.107E-01
DAV:  37    -0.176097764429E+04   -0.10263E-03   -0.46065E-04 12285   0.765E-02    0.820E-02
DAV:  38    -0.176097769509E+04   -0.50798E-04   -0.22713E-04  9810   0.405E-02    0.701E-02
DAV:  39    -0.176097773364E+04   -0.38547E-04   -0.82060E-05  8670   0.227E-02    0.661E-02
DAV:  40    -0.176097774478E+04   -0.11148E-04   -0.59549E-06  5910   0.159E-02
   1 F= -.17609777E+04 E0= -.17608279E+04  d E =-.299613E+00
```

This is critic2's table, with the atoms in order of atomic number. Volumes are in bohr³, each of 0.14818 Å³. The last column has the valence electrons in each basin, and the columns cp, ncp and mult, which label the sites, aren't used. Nor are Pop and Lap, the sums of the whole density and its Laplacian, which the cusps spoil.

```
* Integrated atomic properties
# Integrable properties 1 to 4
# Id   cp   ncp   Name  Z   mult     Volume            Pop             Lap          electrons
  1    1    1      Nb   41  --   1.60256700E+02  4.20628389E+01  2.69276225E-01  1.36929690E+01
  2    2    2      Nb   41  --   1.22854797E+02  5.22717835E+01 -1.02714915E+00  1.29702174E+01
  3    3    3      Nb   41  --   1.22888333E+02  4.38476819E+01 -3.34808869E+00  1.29713924E+01
  4    4    4      Nb   41  --   1.61166632E+02  5.34263614E+01 -1.82618022E+01  1.37017313E+01
  5    5    5      Nb   41  --   1.60643855E+02  4.65222145E+01 -1.67899520E+01  1.37000530E+01
  6    6    6      Nb   41  --   1.22925198E+02  5.66200544E+01 -6.91810582E-01  1.29710309E+01
  7    7    7      Nb   41  --   1.22846643E+02  4.43112501E+01 -2.72775725E+00  1.29705730E+01
  8    8    8      Nb   41  --   1.60960425E+02  7.54562437E+01 -3.02588173E+01  1.36975767E+01
  9    9    9      Lu   71  --   1.74335339E+02  7.11396303E+01  2.75790342E-01  2.45235077E+01
  10   10   10     Lu   71  --   1.44896030E+02  1.09268825E+02  3.46694404E+00  2.43307414E+01
  11   11   11     Lu   71  --   1.72020506E+02  7.08846643E+01 -2.88115476E+00  2.45984060E+01
  12   12   12     Lu   71  --   1.44710890E+02  7.33679312E+01  1.41078473E-01  2.43050538E+01
  13   13   13     Lu   71  --   1.70456910E+02  2.98320654E+02 -3.59847806E+00  2.46045573E+01
  14   14   14     Lu   71  --   1.92795037E+02  3.76130574E+02  6.81088351E+00  2.50088215E+01
  15   15   15     Lu   71  --   1.85731983E+02  7.24294680E+01 -2.47610005E+00  2.49022590E+01
  16   16   16     Lu   71  --   1.73566708E+02  8.11791509E+01 -4.44917044E-01  2.46589218E+01
  17   17   17     Lu   71  --   1.84032196E+02  1.30260680E+02 -3.93940165E+00  2.49413613E+01
  18   18   18     Lu   71  --   1.71189979E+02  7.10779013E+01 -7.52984495E-02  2.45939209E+01
  19   19   19     Lu   71  --   1.75309362E+02  1.08341417E+02  9.20956757E-01  2.45459389E+01
  20   20   20     Lu   71  --   1.86333181E+02  7.33721924E+01 -2.65841496E+00  2.49627186E+01
  21   21   21     Lu   71  --   1.85687172E+02  8.96240897E+01 -3.61363976E+00  2.49583825E+01
  22   22   22     Lu   71  --   1.77960962E+02  7.11180637E+01 -2.33126427E+00  2.47475155E+01
  23   23   23     Lu   71  --   1.63824846E+02  7.28145231E+01 -2.71338598E+00  2.44679350E+01
  24   24   24     Lu   71  --   1.84808055E+02  9.19192206E+01  9.52463666E-01  2.49507211E+01
  25   25   25     Lu   71  --   1.73571909E+02  2.43845441E+02  1.57499874E+00  2.46267845E+01
  26   26   26     Lu   71  --   1.63177306E+02  7.25748357E+01 -1.70691089E+00  2.44651748E+01
  27   27   27     Lu   71  --   1.45026592E+02  8.64844233E+01  1.61016641E+00  2.43324287E+01
  28   28   28     Lu   71  --   1.73399499E+02  8.72507315E+01  1.30643397E+00  2.46260403E+01
  29   29   29     Lu   71  --   1.44674300E+02  7.45293772E+01  1.32863953E+00  2.43036005E+01
  30   30   30     Lu   71  --   1.71212005E+02  3.75741547E+02 -4.07343451E+00  2.46185316E+01
  31   31   31     Lu   71  --   1.92651196E+02  5.84995516E+02  3.86114389E+01  2.50064792E+01
  32   32   32     Lu   71  --   1.87179639E+02  3.15399927E+02  3.86426637E+01  2.49433056E+01
  33   33   33     Lu   71  --   1.63853591E+02  1.58862591E+02  7.73192837E+00  2.44656221E+01
  34   34   34     Lu   71  --   1.83535919E+02  2.56172117E+02  4.15713825E-01  2.49332329E+01
  35   35   35     Lu   71  --   1.73174880E+02  7.15287659E+01  9.33307043E-01  2.46332369E+01
  36   36   36     Lu   71  --   1.73613552E+02  8.23869394E+02 -5.54733490E+00  2.45306284E+01
  37   37   37     Lu   71  --   1.86173814E+02  7.10144610E+01  1.03079979E+01  2.49600549E+01
  38   38   38     Lu   71  --   1.82371857E+02  7.08683084E+01 -9.54838203E+00  2.48942122E+01
  39   39   39     Lu   71  --   1.63586577E+02  2.17357143E+02  8.04153020E+00  2.44614344E+01
  40   40   40     Lu   71  --   1.72790518E+02  7.13714430E+01 -3.75489173E+00  2.46480347E+01
  41   41   41     Lu   71  --   1.85364893E+02  7.11249140E+01 -1.51871703E+01  2.49558604E+01
  42   42   42     Lu   71  --   1.71958712E+02  1.03173617E+02 -2.38713633E-01  2.45936298E+01
  43   43   43     Lu   71  --   1.69871230E+02  1.23155528E+02 -2.45114362E+00  2.45981289E+01
  44   44   44     Lu   71  --   1.75906975E+02  5.35812518E+02  2.23407324E+01  2.45603837E+01
  45   45   45     Tl   81  --   2.73357585E+02  9.26725403E+01  2.66912713E+00  1.70919549E+01
  46   46   46     Tl   81  --   2.74160063E+02  1.95317611E+02  2.81189168E+00  1.70701970E+01
  47   47   47     Tl   81  --   2.74596226E+02  8.34361934E+01 -8.52328859E+00  1.70761225E+01
  48   48   48     Tl   81  --   2.74721137E+02  8.45534213E+01 -2.43587537E+00  1.70790808E+01
  49    --   --    ??   --  --   1.90383249E+00  3.77533637E-02 -9.48799456E-03  3.77444445E-02
  50    --   --    ??   --  --   1.90383249E+00  3.77533636E-02 -9.48799461E-03  3.77444444E-02
  51    --   --    ??   --  --   1.90383249E+00  3.77533636E-02 -9.48799460E-03  3.77444444E-02
  52    --   --    ??   --  --   1.90383248E+00  3.77533635E-02 -9.48799452E-03  3.77444443E-02
  53    --   --    ??   --  --   1.30439166E+00  2.57702439E-02 -4.58832303E-03  2.57623234E-02
  54    --   --    ??   --  --   1.30439166E+00  2.57702439E-02 -4.58832305E-03  2.57623234E-02
  55    --   --    ??   --  --   1.30439166E+00  2.57702440E-02 -4.58832301E-03  2.57623234E-02
  56    --   --    ??   --  --   1.30439165E+00  2.57702437E-02 -4.58832302E-03  2.57623232E-02
  57    --   --    ??   --  --   1.80882228E+00  3.56422586E-02  3.12538187E-02  3.56449677E-02
  58    --   --    ??   --  --   1.80882229E+00  3.56422586E-02  3.12538189E-02  3.56449677E-02
  59    --   --    ??   --  --   1.80882229E+00  3.56422586E-02  3.12538219E-02  3.56449677E-02
  60    --   --    ??   --  --   1.80882229E+00  3.56422586E-02  3.12538210E-02  3.56449677E-02
  61    --   --    ??   --  --   1.16925207E+00  2.25328967E-02 -3.29813857E-04  2.25244893E-02
  62    --   --    ??   --  --   1.16925207E+00  2.25328967E-02 -3.29813873E-04  2.25244893E-02
  63    --   --    ??   --  --   1.16925207E+00  2.25328967E-02 -3.29813831E-04  2.25244893E-02
  64    --   --    ??   --  --   1.16925207E+00  2.25328967E-02 -3.29813848E-04  2.25244893E-02
  65    --   --    ??   --  --   8.27047984E-01  1.58811847E-02  6.46633664E-04  1.58767701E-02
  66    --   --    ??   --  --   8.27047983E-01  1.58811847E-02  6.46633675E-04  1.58767701E-02
  67    --   --    ??   --  --   8.27047984E-01  1.58811847E-02  6.46633663E-04  1.58767701E-02
  68    --   --    ??   --  --   8.27047982E-01  1.58811847E-02  6.46633673E-04  1.58767701E-02
  69    --   --    ??   --  --   1.61401449E+00  3.11416482E-02  1.52210362E-02  3.11473329E-02
  70    --   --    ??   --  --   1.61401449E+00  3.11416482E-02  1.52210365E-02  3.11473329E-02
  71    --   --    ??   --  --   1.61401449E+00  3.11416482E-02  1.52210356E-02  3.11473329E-02
  72    --   --    ??   --  --   1.61401449E+00  3.11416482E-02  1.52210368E-02  3.11473329E-02
  73    --   --    ??   --  --   9.97397127E-01  1.86851501E-02  2.43837836E-03  1.86902065E-02
  74    --   --    ??   --  --   9.97397127E-01  1.86851501E-02  2.43837851E-03  1.86902066E-02
  75    --   --    ??   --  --   9.97397127E-01  1.86851501E-02  2.43837833E-03  1.86902065E-02
  76    --   --    ??   --  --   9.97397127E-01  1.86851501E-02  2.43837852E-03  1.86902065E-02
------------------------------------------------------------------------------------------------
  Sum                            8.51063074E+03  7.14762941E+03  3.71415151E-10  1.06400003E+03
```

critic2 took 12.3 s, reading the grids included, with 16 threads (AMD EPYC).

The basins hold 1063.999 of the cell's 1064 valence electrons, and fill 1261.15 of its 1261.15 Å³. An atom's charge is the valence count that the calculation gives it, less the electrons N in its basin. Its radius is that of a sphere of the basin's volume.

| Site | Atoms | Fractional position | Valence | N | Charge (e) | Volume (Å³) | Radius (Å) |
| --- | --- | --- | --- | --- | --- | --- | --- |
| Lu1 | 1 | 0.500 0.500 0.212 | 25 | 24.523 | +0.477 | 25.83 | 1.83 |
| Lu2 | 1 | 0.500 0.000 0.078 | 25 | 24.331 | +0.669 | 21.47 | 1.72 |
| Lu3 | 1 | 0.500 0.000 0.611 | 25 | 24.598 | +0.402 | 25.49 | 1.83 |
| Lu4 | 1 | 0.500 0.500 0.922 | 25 | 24.305 | +0.695 | 21.44 | 1.72 |
| Lu5 | 1 | 0.500 0.000 0.168 | 25 | 24.605 | +0.395 | 25.26 | 1.82 |
| Lu6 | 1 | 0.500 0.000 0.876 | 25 | 25.009 | -0.009 | 28.57 | 1.90 |
| Lu7 | 1 | 0.500 0.500 0.124 | 25 | 24.902 | +0.098 | 27.52 | 1.87 |
| Lu8 | 1 | 0.500 0.000 0.256 | 25 | 24.659 | +0.341 | 25.72 | 1.83 |
| Lu9 | 1 | 0.500 0.500 0.832 | 25 | 24.941 | +0.059 | 27.27 | 1.87 |
| Lu10 | 1 | 0.500 0.000 0.699 | 25 | 24.594 | +0.406 | 25.37 | 1.82 |
| Lu11 | 1 | 0.500 0.500 0.477 | 25 | 24.546 | +0.454 | 25.98 | 1.84 |
| Lu12 | 1 | 0.500 0.000 0.788 | 25 | 24.963 | +0.037 | 27.61 | 1.88 |
| Lu13 | 1 | 0.500 0.500 0.566 | 25 | 24.958 | +0.042 | 27.52 | 1.87 |
| Lu14 | 1 | 0.500 0.000 0.433 | 25 | 24.747 | +0.253 | 26.37 | 1.85 |
| Lu15 | 1 | 0.500 0.500 0.301 | 25 | 24.468 | +0.532 | 24.28 | 1.80 |
| Lu16 | 1 | 0.500 0.500 0.744 | 25 | 24.951 | +0.049 | 27.39 | 1.87 |
| Lu17 | 1 | 0.500 0.000 0.522 | 25 | 24.627 | +0.373 | 25.72 | 1.83 |
| Lu18 | 1 | 0.500 0.500 0.389 | 25 | 24.465 | +0.535 | 24.18 | 1.79 |
| Lu19 | 1 | 0.000 0.500 0.078 | 25 | 24.332 | +0.668 | 21.49 | 1.72 |
| Lu20 | 1 | 0.000 0.500 0.611 | 25 | 24.626 | +0.374 | 25.70 | 1.83 |
| Lu21 | 1 | 0.000 0.000 0.922 | 25 | 24.304 | +0.696 | 21.44 | 1.72 |
| Lu22 | 1 | 0.000 0.500 0.168 | 25 | 24.619 | +0.381 | 25.37 | 1.82 |
| Lu23 | 1 | 0.000 0.500 0.876 | 25 | 25.006 | -0.006 | 28.55 | 1.90 |
| Lu24 | 1 | 0.000 0.000 0.124 | 25 | 24.943 | +0.057 | 27.74 | 1.88 |
| Lu25 | 1 | 0.000 0.500 0.256 | 25 | 24.466 | +0.534 | 24.28 | 1.80 |
| Lu26 | 1 | 0.000 0.000 0.832 | 25 | 24.933 | +0.067 | 27.20 | 1.87 |
| Lu27 | 1 | 0.000 0.500 0.700 | 25 | 24.633 | +0.367 | 25.66 | 1.83 |
| Lu28 | 1 | 0.000 0.500 0.345 | 25 | 24.531 | +0.469 | 25.73 | 1.83 |
| Lu29 | 1 | 0.000 0.500 0.788 | 25 | 24.960 | +0.040 | 27.59 | 1.87 |
| Lu30 | 1 | 0.000 0.000 0.566 | 25 | 24.894 | +0.106 | 27.02 | 1.86 |
| Lu31 | 1 | 0.000 0.500 0.433 | 25 | 24.461 | +0.539 | 24.24 | 1.80 |
| Lu32 | 1 | 0.000 0.000 0.301 | 25 | 24.648 | +0.352 | 25.60 | 1.83 |
| Lu33 | 1 | 0.000 0.000 0.744 | 25 | 24.956 | +0.044 | 27.47 | 1.87 |
| Lu34 | 1 | 0.000 0.500 0.522 | 25 | 24.594 | +0.406 | 25.48 | 1.83 |
| Lu35 | 1 | 0.000 0.000 0.389 | 25 | 24.598 | +0.402 | 25.17 | 1.82 |
| Lu36 | 1 | 0.000 0.000 0.655 | 25 | 24.560 | +0.440 | 26.07 | 1.84 |
| Nb1 | 1 | 0.500 0.500 0.042 | 13 | 13.693 | -0.693 | 23.75 | 1.78 |
| Nb2 | 1 | 0.500 0.500 0.985 | 13 | 12.970 | +0.030 | 18.21 | 1.63 |
| Nb3 | 1 | 0.500 0.000 0.015 | 13 | 12.971 | +0.029 | 18.21 | 1.63 |
| Nb4 | 1 | 0.500 0.000 0.958 | 13 | 13.702 | -0.702 | 23.88 | 1.79 |
| Nb5 | 1 | 0.000 0.000 0.042 | 13 | 13.700 | -0.700 | 23.80 | 1.78 |
| Nb6 | 1 | 0.000 0.000 0.985 | 13 | 12.971 | +0.029 | 18.22 | 1.63 |
| Nb7 | 1 | 0.000 0.500 0.015 | 13 | 12.971 | +0.029 | 18.20 | 1.63 |
| Nb8 | 1 | 0.000 0.500 0.958 | 13 | 13.698 | -0.698 | 23.85 | 1.79 |
| Tl1 | 1 | 0.500 0.000 0.345 | 15 | 17.092 | -2.092 | 40.51 | 2.13 |
| Tl2 | 1 | 0.500 0.500 0.655 | 15 | 17.070 | -2.070 | 40.63 | 2.13 |
| Tl3 | 1 | 0.000 0.000 0.212 | 15 | 17.076 | -2.076 | 40.69 | 2.13 |
| Tl4 | 1 | 0.000 0.000 0.477 | 15 | 17.079 | -2.079 | 40.71 | 2.13 |

The density also has 28 maxima away from the nuclei, whose 0.75 electrons a cell belong to no atom here. The largest holds 0.04.

For an error bar the charges were found again in r²SCAN with lighter settings: 500 eV, a 5×5×1 mesh, a grid of 72×72×768 points and no rVV10.

```
* Integrated atomic properties
# Integrable properties 1 to 4
# Id   cp   ncp   Name  Z   mult     Volume            Pop             Lap          electrons
  1    1    1      Nb   41  --   1.60356441E+02  4.03086032E+01 -7.83681030E+00  1.36930751E+01
  2    2    2      Nb   41  --   1.23406250E+02  4.08032846E+01  9.39137390E-02  1.29846935E+01
  3    3    3      Nb   41  --   1.23386860E+02  4.63057318E+01 -3.54285731E-01  1.29844351E+01
  4    4    4      Nb   41  --   1.61306311E+02  6.07290169E+01  2.03089388E-01  1.37030315E+01
  5    5    5      Nb   41  --   1.60852966E+02  4.07350353E+01 -1.83095213E-01  1.37026646E+01
  6    6    6      Nb   41  --   1.23475227E+02  4.13513600E+01  7.12483042E-01  1.29854698E+01
  7    7    7      Nb   41  --   1.23346200E+02  4.70279281E+01  2.38861818E+00  1.29835591E+01
  8    8    8      Nb   41  --   1.61067767E+02  9.47419142E+01 -3.11434040E+00  1.36980038E+01
  9    9    9      Lu   71  --   1.73211008E+02  1.53097369E+02  7.48312701E+00  2.45044779E+01
  10   10   10     Lu   71  --   1.44635484E+02  1.33664401E+02  1.57519564E+00  2.43219678E+01
  11   11   11     Lu   71  --   1.73426815E+02  1.17501912E+02  3.73899883E+00  2.46245205E+01
  12   12   12     Lu   71  --   1.44280874E+02  7.74046076E+01  1.67578716E+00  2.42936337E+01
  13   13   13     Lu   71  --   1.72715122E+02  9.32882461E+01 -5.81794740E+00  2.46476304E+01
  14   14   14     Lu   71  --   1.93682589E+02  8.95935004E+01  9.48447940E+00  2.50256862E+01
  15   15   15     Lu   71  --   1.85262914E+02  2.81675463E+02  2.03429993E+01  2.48961617E+01
  16   16   16     Lu   71  --   1.75052529E+02  5.23192326E+02 -6.09703515E+01  2.46854544E+01
  17   17   17     Lu   71  --   1.85303690E+02  1.41449918E+02 -9.96606682E+00  2.49657124E+01
  18   18   18     Lu   71  --   1.72654469E+02  1.38148168E+02  2.07766018E+00  2.46209190E+01
  19   19   19     Lu   71  --   1.74034479E+02  6.91421763E+01 -1.18329021E+01  2.45245091E+01
  20   20   20     Lu   71  --   1.87762116E+02  4.41749526E+02  1.21090042E+01  2.49893675E+01
  21   21   21     Lu   71  --   1.83712150E+02  2.99203987E+02  2.57598735E+00  2.49197769E+01
  22   22   22     Lu   71  --   1.79692043E+02  6.94127265E+01 -6.12174946E+01  2.47804526E+01
  23   23   23     Lu   71  --   1.64903631E+02  4.28476758E+02 -1.03560139E+01  2.44886767E+01
  24   24   24     Lu   71  --   1.86404508E+02  2.71986494E+02 -1.29602688E+01  2.49802940E+01
  25   25   25     Lu   71  --   1.74994942E+02  9.84378091E+01 -5.93995807E+00  2.46530583E+01
  26   26   26     Lu   71  --   1.64172419E+02  7.10637339E+01  3.14677486E+00  2.44839619E+01
  27   27   27     Lu   71  --   1.44702311E+02  9.82905190E+01  9.86581075E-01  2.43231962E+01
  28   28   28     Lu   71  --   1.74744600E+02  3.30519179E+02 -1.08170861E+01  2.46508564E+01
  29   29   29     Lu   71  --   1.44227132E+02  7.93563775E+01 -2.07243011E-01  2.42921163E+01
  30   30   30     Lu   71  --   1.75363836E+02  7.75026241E+01 -4.57121815E+00  2.46993840E+01
  31   31   31     Lu   71  --   1.93469175E+02  8.49929123E+01 -1.57646207E+00  2.50222133E+01
  32   32   32     Lu   71  --   1.88489419E+02  9.24995316E+01 -4.51677932E+00  2.49686845E+01
  33   33   33     Lu   71  --   1.64938719E+02  1.19350155E+02 -9.80278190E-01  2.44856036E+01
  34   34   34     Lu   71  --   1.84767649E+02  9.73387814E+01 -3.55828969E+00  2.49571133E+01
  35   35   35     Lu   71  --   1.75375827E+02  7.24521863E+01 -2.32256523E+00  2.46749067E+01
  36   36   36     Lu   71  --   1.72618105E+02  8.27051388E+01  2.32787441E+00  2.45131211E+01
  37   37   37     Lu   71  --   1.87794342E+02  7.63495438E+01 -1.62579612E+00  2.49904540E+01
  38   38   38     Lu   71  --   1.83591754E+02  7.79221480E+01  8.04643623E-01  2.49169173E+01
  39   39   39     Lu   71  --   1.64627530E+02  7.50552010E+01 -2.64583330E+00  2.44805294E+01
  40   40   40     Lu   71  --   1.74650351E+02  1.66250339E+02 -5.89671120E+00  2.46832700E+01
  41   41   41     Lu   71  --   1.83535029E+02  6.96659972E+01 -7.42427052E+00  2.49224189E+01
  42   42   42     Lu   71  --   1.73469468E+02  7.22907167E+01  8.40267647E+00  2.46216377E+01
  43   43   43     Lu   71  --   1.72467311E+02  6.92492685E+01 -3.03262362E-01  2.46471660E+01
  44   44   44     Lu   71  --   1.74604910E+02  7.88402522E+01 -2.05582726E+00  2.45378974E+01
  45   45   45     Tl   81  --   2.73185759E+02  1.26222854E+03  1.24312612E+02  1.70910949E+01
  46   46   46     Tl   81  --   2.73884886E+02  1.35689741E+02  2.61784079E+01  1.70676851E+01
  47   47   47     Tl   81  --   2.74307759E+02  9.91960908E+01  7.51725368E+00  1.70740061E+01
  48   48   48     Tl   81  --   2.74445786E+02  8.84493627E+01  9.29874323E-01  1.70765897E+01
  49    --   --    ??   --  --   8.42055990E-01  1.68356171E-02 -8.48871649E-03  1.68378088E-02
  50    --   --    ??   --  --   8.42055990E-01  1.68356171E-02 -8.48871647E-03  1.68378087E-02
  51    --   --    ??   --  --   8.42055990E-01  1.68356171E-02 -8.48871650E-03  1.68378087E-02
  52    --   --    ??   --  --   8.42055990E-01  1.68356171E-02 -8.48871647E-03  1.68378087E-02
  53    --   --    ??   --  --   3.46436094E-02  6.92974514E-04 -7.95584392E-05  6.93244372E-04
  54    --   --    ??   --  --   3.46436093E-02  6.92974513E-04 -7.95584392E-05  6.93244371E-04
  55    --   --    ??   --  --   3.46436093E-02  6.92974513E-04 -7.95584392E-05  6.93244371E-04
  56    --   --    ??   --  --   3.46436093E-02  6.92974512E-04 -7.95584391E-05  6.93244370E-04
  57    --   --    ??   --  --   9.41084831E-02  1.82444692E-03  4.35866659E-05  1.82596479E-03
  58    --   --    ??   --  --   9.41084829E-02  1.82444692E-03  4.35866641E-05  1.82596479E-03
  59    --   --    ??   --  --   9.41084826E-02  1.82444691E-03  4.35866701E-05  1.82596478E-03
  60    --   --    ??   --  --   9.41084827E-02  1.82444691E-03  4.35866691E-05  1.82596478E-03
  61    --   --    ??   --  --   7.53947466E-01  1.46503603E-02  5.09379079E-03  1.46794372E-02
  62    --   --    ??   --  --   7.53947466E-01  1.46503603E-02  5.09379115E-03  1.46794372E-02
  63    --   --    ??   --  --   7.53947466E-01  1.46503603E-02  5.09379080E-03  1.46794372E-02
  64    --   --    ??   --  --   7.53947466E-01  1.46503603E-02  5.09379116E-03  1.46794372E-02
  65    --   --    ??   --  --   3.42565470E-01  6.45061044E-03 -7.90183229E-04  6.45227103E-03
  66    --   --    ??   --  --   3.42565470E-01  6.45061044E-03 -7.90183311E-04  6.45227103E-03
  67    --   --    ??   --  --   3.42565470E-01  6.45061045E-03 -7.90183324E-04  6.45227103E-03
  68    --   --    ??   --  --   3.42565470E-01  6.45061044E-03 -7.90183244E-04  6.45227103E-03
------------------------------------------------------------------------------------------------
  Sum                            8.51063074E+03  7.31684842E+03 -8.70839487E-10  1.06400001E+03
```

critic2 took 8.4 s, reading the grids included, with 16 threads (Intel(R) Xeon(R) Processor).

The error bar is the size of the change in each element's mean. It covers the settings, but neither the functional nor the choice of how to divide space. The runs have the same k-points, so it doesn't cover those either.

| Element | First run (e) | Lighter settings (e) | ± |
| --- | --- | --- | --- |
| Lu | +0.326 | +0.311 | 0.015 |
| Nb | -0.334 | -0.342 | 0.007 |
| Tl | -2.079 | -2.077 | 0.002 |

Hirshfeld's rule divides space otherwise. It shares the density at each point among the atoms in proportion to their free, neutral densities, and usually gives smaller charges. Here it was applied to the smooth valence density of the first run.

```
* Integrated atomic properties
# Integrable properties 1 to 4
# Id   cp   ncp   Name  Z   mult     Volume            Pop             Lap          electrons
  1    1    1      Nb   41  --   1.33620801E+02  4.13643134E+01 -7.61394679E-02  1.30139565E+01
  2    2    2      Nb   41  --   1.23878439E+02  5.23013660E+01  1.16215196E-03  1.30023816E+01
  3    3    3      Nb   41  --   1.23865407E+02  4.38756873E+01  9.91333400E-03  1.30020092E+01
  4    4    4      Nb   41  --   1.33948937E+02  5.27197472E+01 -1.10143745E-01  1.30145275E+01
  5    5    5      Nb   41  --   1.33699721E+02  4.58170924E+01 -7.98600860E-02  1.30145915E+01
  6    6    6      Nb   41  --   1.23915960E+02  5.66487139E+01 -3.19316289E-03  1.30022363E+01
  7    7    7      Nb   41  --   1.23847781E+02  4.43401103E+01  7.06315556E-03  1.30020400E+01
  8    8    8      Nb   41  --   1.33896468E+02  7.47539105E+01 -1.25918819E-01  1.30145038E+01
  9    9    9      Lu   71  --   1.94160517E+02  7.15309400E+01  8.62965419E-01  2.48968481E+01
  10   10   10     Lu   71  --   1.71977902E+02  1.09957010E+02  1.06360593E-01  2.49970058E+01
  11   11   11     Lu   71  --   1.91832359E+02  7.12612931E+01  5.33898787E-01  2.49664698E+01
  12   12   12     Lu   71  --   1.73474509E+02  7.40824122E+01  4.78156681E-01  2.49979314E+01
  13   13   13     Lu   71  --   1.90745035E+02  2.98701819E+02  3.82599179E-02  2.49771447E+01
  14   14   14     Lu   71  --   1.90446578E+02  3.76101815E+02 -2.39011263E-01  2.49796623E+01
  15   15   15     Lu   71  --   1.89398071E+02  7.25155531E+01  5.68417008E-01  2.49879003E+01
  16   16   16     Lu   71  --   1.91561445E+02  8.15164370E+01  3.27629265E-01  2.49876221E+01
  17   17   17     Lu   71  --   1.87725927E+02  1.30327595E+02  4.47149889E-01  2.50083465E+01
  18   18   18     Lu   71  --   1.91451380E+02  7.14626229E+01  5.20025417E-01  2.49700468E+01
  19   19   19     Lu   71  --   1.94313709E+02  1.08715393E+02  6.21426576E-01  2.49019465E+01
  20   20   20     Lu   71  --   1.87916311E+02  7.34037602E+01  1.33005306E-01  2.49942416E+01
  21   21   21     Lu   71  --   1.89435800E+02  8.96882914E+01  5.91669602E-02  2.50223239E+01
  22   22   22     Lu   71  --   1.91436875E+02  7.13665517E+01  4.63292235E-01  2.49874907E+01
  23   23   23     Lu   71  --   1.91077544E+02  7.33310070E+01  6.98709362E-01  2.49757936E+01
  24   24   24     Lu   71  --   1.88435091E+02  9.19855367E+01 -5.85375568E-02  2.50169057E+01
  25   25   25     Lu   71  --   1.91975965E+02  2.44194530E+02 -1.91380813E-01  2.49674233E+01
  26   26   26     Lu   71  --   1.90416518E+02  7.30950261E+01  7.85445892E-01  2.49763841E+01
  27   27   27     Lu   71  --   1.72008169E+02  8.71706864E+01  2.16873301E-01  2.49969318E+01
  28   28   28     Lu   71  --   1.91857913E+02  8.76007534E+01  4.57715490E-01  2.49676513E+01
  29   29   29     Lu   71  --   1.73494901E+02  7.52448406E+01  4.74115452E-01  2.49975658E+01
  30   30   30     Lu   71  --   1.90732749E+02  3.76107786E+02 -2.77809414E-01  2.49762775E+01
  31   31   31     Lu   71  --   1.90438796E+02  5.84969199E+02 -1.10395764E+00  2.49797792E+01
  32   32   32     Lu   71  --   1.89523009E+02  3.15452527E+02 -4.39821896E-01  2.49953769E+01
  33   33   33     Lu   71  --   1.91413281E+02  1.59382820E+02  2.34378334E-02  2.49772523E+01
  34   34   34     Lu   71  --   1.87693051E+02  2.56247253E+02 -9.05009677E-02  2.50084448E+01
  35   35   35     Lu   71  --   1.91477217E+02  7.18748419E+01  5.06762031E-01  2.49709129E+01
  36   36   36     Lu   71  --   1.92828232E+02  8.24255992E+02 -1.53196826E+00  2.48993414E+01
  37   37   37     Lu   71  --   1.87903919E+02  7.10485867E+01  1.47577450E-01  2.49941380E+01
  38   38   38     Lu   71  --   1.89429871E+02  7.09965300E+01  1.43727702E-01  2.50222121E+01
  39   39   39     Lu   71  --   1.91287529E+02  2.17881325E+02 -1.17948678E-01  2.49769013E+01
  40   40   40     Lu   71  --   1.91213981E+02  7.17197524E+01  6.98587512E-01  2.49876526E+01
  41   41   41     Lu   71  --   1.88274735E+02  7.11769034E+01  3.27944066E-02  2.50077850E+01
  42   42   42     Lu   71  --   1.91945688E+02  1.03554175E+02  3.78697449E-01  2.49655775E+01
  43   43   43     Lu   71  --   1.90567848E+02  1.23553795E+02  5.86905380E-01  2.49871353E+01
  44   44   44     Lu   71  --   1.94403743E+02  5.36176315E+02 -6.94861155E-01  2.49061576E+01
  45   45   45     Tl   81  --   1.70601059E+02  9.07018574E+01 -1.07099786E+00  1.51747289E+01
  46   46   46     Tl   81  --   1.71757633E+02  1.93372876E+02 -1.31959808E+00  1.51779115E+01
  47   47   47     Tl   81  --   1.71599911E+02  8.14827054E+01 -1.36601104E+00  1.51750998E+01
  48   48   48     Tl   81  --   1.71722457E+02  8.25993499E+01 -1.43158221E+00  1.51774607E+01
------------------------------------------------------------------------------------------------
  Sum                            8.51063074E+03  7.14762941E+03 -1.72978027E-07  1.06400003E+03
```

critic2 took 27.7 s, reading the grids included, with 16 threads (AMD EPYC).

| Element | Valence | Mean N | Hirshfeld charge (e) | Bader charge (e) |
| --- | --- | --- | --- | --- |
| Lu | 25 | 24.979 | +0.021 | +0.326 |
| Nb | 13 | 13.008 | -0.008 | -0.334 |
| Tl | 15 | 15.176 | -0.176 | -2.079 |

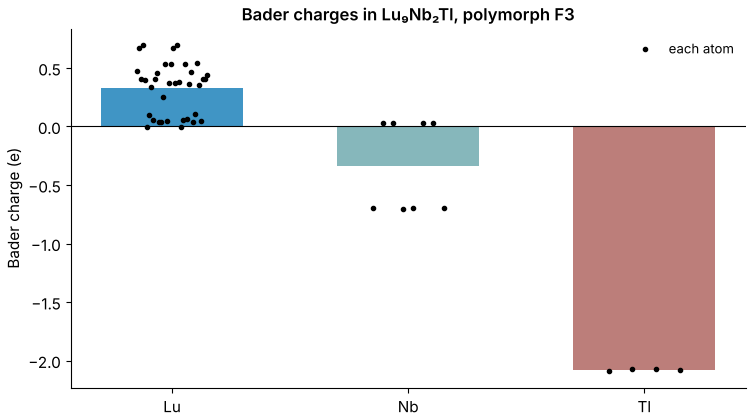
Ordering F3-361 (Pmm2). The Bader charge of each atom (dots) and each element's mean (bars).

Neighbours are pairs with no third atom in the sphere that they span, and within 1.2 times either atom's nearest distance, with each distance scaled by the two covalent radii. A contact with under a fifth of the density of the densest one between the same elements is left out, as is one whose line dips twice. Along each pair's straight line the density of all electrons was interpolated, and its least value found. That lies close to the bond critical point of an unbent bond. It is low where closed shells touch, and higher where electrons are shared. Its place divides the distance into two radii.

| Pair | Distance (Å) | In the cell | Least density (e/Å³) | First radius (Å) | Second radius (Å) |
| --- | --- | --- | --- | --- | --- |
| Nb1–Nb7 | 2.817 | 2 | 0.306 | 1.41 | 1.41 |
| Nb2–Nb8 | 2.817 | 2 | 0.306 | 1.41 | 1.41 |
| Nb1–Nb3 | 2.818 | 2 | 0.306 | 1.41 | 1.41 |
| Nb6–Nb8 | 2.818 | 2 | 0.305 | 1.41 | 1.41 |
| Nb4–Nb6 | 2.820 | 2 | 0.305 | 1.41 | 1.41 |
| Nb2–Nb4 | 2.821 | 2 | 0.305 | 1.41 | 1.41 |
| Nb3–Nb5 | 2.821 | 2 | 0.305 | 1.41 | 1.41 |
| Nb5–Nb7 | 2.821 | 2 | 0.304 | 1.41 | 1.41 |
| Nb3–Nb6 | 2.909 | 2 | 0.272 | 1.45 | 1.45 |
| Nb2–Nb7 | 2.911 | 2 | 0.272 | 1.46 | 1.46 |
| Nb6–Nb7 | 2.911 | 2 | 0.271 | 1.46 | 1.46 |
| Nb2–Nb3 | 2.912 | 2 | 0.271 | 1.46 | 1.46 |
| Nb7–Nb8 | 3.136 | 1 | 0.229 | 1.54 | 1.60 |
| Nb1–Nb2 | 3.137 | 1 | 0.228 | 1.60 | 1.54 |
| Nb3–Nb4 | 3.141 | 1 | 0.228 | 1.54 | 1.60 |
| Nb5–Nb6 | 3.142 | 1 | 0.227 | 1.60 | 1.54 |
| Lu2–Nb5 | 3.100 | 2 | 0.179 | 1.49 | 1.61 |
| Lu19–Nb5 | 3.102 | 2 | 0.179 | 1.49 | 1.61 |
| Lu2–Nb1 | 3.105 | 2 | 0.178 | 1.49 | 1.61 |
| Lu4–Nb4 | 3.106 | 2 | 0.178 | 1.49 | 1.62 |
| Lu19–Nb1 | 3.106 | 2 | 0.177 | 1.49 | 1.62 |
| Lu21–Nb4 | 3.106 | 2 | 0.178 | 1.49 | 1.62 |
| Lu4–Nb8 | 3.109 | 2 | 0.177 | 1.49 | 1.62 |
| Lu21–Nb8 | 3.111 | 2 | 0.177 | 1.49 | 1.62 |
| Lu2–Nb3 | 3.457 | 1 | 0.161 | 1.56 | 1.90 |
| Lu19–Nb7 | 3.460 | 1 | 0.160 | 1.56 | 1.90 |
| Lu4–Nb2 | 3.464 | 1 | 0.160 | 1.56 | 1.91 |
| Lu21–Nb6 | 3.467 | 1 | 0.160 | 1.56 | 1.91 |
| Lu1–Tl3 | 3.388 | 4 | 0.139 | 1.52 | 1.86 |
| Lu11–Tl4 | 3.388 | 4 | 0.139 | 1.52 | 1.86 |
| Lu28–Tl1 | 3.388 | 4 | 0.139 | 1.52 | 1.86 |
| Lu36–Tl2 | 3.388 | 4 | 0.139 | 1.52 | 1.86 |
| Lu35–Tl1 | 3.389 | 2 | 0.130 | 1.53 | 1.86 |
| Lu18–Tl1 | 3.397 | 2 | 0.131 | 1.53 | 1.87 |
| Lu5–Tl3 | 3.412 | 2 | 0.128 | 1.54 | 1.88 |
| Lu10–Tl2 | 3.413 | 2 | 0.128 | 1.54 | 1.88 |
| Lu31–Tl4 | 3.413 | 2 | 0.128 | 1.54 | 1.88 |
| Lu34–Tl4 | 3.413 | 2 | 0.128 | 1.54 | 1.88 |
| Lu3–Tl2 | 3.414 | 2 | 0.128 | 1.54 | 1.88 |
| Lu15–Tl1 | 3.415 | 2 | 0.128 | 1.54 | 1.88 |
| Lu22–Tl3 | 3.416 | 2 | 0.127 | 1.54 | 1.88 |
| Lu32–Tl1 | 3.417 | 2 | 0.126 | 1.54 | 1.88 |
| Lu25–Tl3 | 3.418 | 2 | 0.127 | 1.54 | 1.88 |
| Lu17–Tl4 | 3.420 | 2 | 0.127 | 1.54 | 1.88 |
| Lu8–Tl3 | 3.421 | 2 | 0.125 | 1.54 | 1.88 |
| Lu20–Tl2 | 3.422 | 2 | 0.127 | 1.54 | 1.88 |
| Lu27–Tl2 | 3.423 | 2 | 0.126 | 1.54 | 1.88 |
| Lu14–Tl4 | 3.425 | 2 | 0.125 | 1.54 | 1.88 |
| Lu10–Lu27 | 3.388 | 4 | 0.119 | 1.69 | 1.69 |
| Lu12–Lu29 | 3.388 | 4 | 0.121 | 1.69 | 1.69 |
| Lu12–Lu33 | 3.388 | 2 | 0.125 | 1.69 | 1.69 |
| Lu13–Lu30 | 3.388 | 4 | 0.123 | 1.69 | 1.69 |
| Lu14–Lu31 | 3.388 | 4 | 0.119 | 1.69 | 1.69 |
| Lu15–Lu32 | 3.388 | 4 | 0.120 | 1.69 | 1.69 |
| Lu16–Lu33 | 3.388 | 4 | 0.124 | 1.69 | 1.69 |
| Lu17–Lu34 | 3.388 | 4 | 0.117 | 1.69 | 1.69 |
| Lu18–Lu35 | 3.388 | 4 | 0.120 | 1.69 | 1.69 |
| Lu19–Lu2 | 3.388 | 4 | 0.129 | 1.69 | 1.69 |
| Lu20–Lu3 | 3.388 | 4 | 0.117 | 1.69 | 1.69 |
| Lu21–Lu4 | 3.388 | 4 | 0.128 | 1.69 | 1.69 |
| Lu22–Lu5 | 3.388 | 4 | 0.121 | 1.69 | 1.69 |
| Lu23–Lu6 | 3.388 | 4 | 0.120 | 1.69 | 1.69 |
| Lu24–Lu7 | 3.388 | 4 | 0.121 | 1.69 | 1.69 |
| Lu25–Lu8 | 3.388 | 4 | 0.119 | 1.69 | 1.69 |
| Lu26–Lu9 | 3.388 | 4 | 0.124 | 1.69 | 1.69 |
| Lu22–Lu24 | 3.394 | 2 | 0.133 | 1.70 | 1.70 |
| Lu23–Lu26 | 3.397 | 2 | 0.125 | 1.70 | 1.70 |
| Lu24–Lu5 | 3.397 | 2 | 0.132 | 1.70 | 1.70 |
| Lu26–Lu6 | 3.397 | 2 | 0.125 | 1.70 | 1.70 |
| Lu23–Lu9 | 3.398 | 2 | 0.124 | 1.70 | 1.70 |
| Lu28–Lu35 | 3.398 | 2 | 0.109 | 1.70 | 1.70 |
| Lu29–Lu33 | 3.399 | 2 | 0.124 | 1.70 | 1.70 |
| Lu6–Lu9 | 3.400 | 2 | 0.125 | 1.70 | 1.70 |
| Lu16–Lu27 | 3.400 | 2 | 0.131 | 1.70 | 1.70 |
| Lu11–Lu31 | 3.401 | 2 | 0.110 | 1.70 | 1.70 |
| Lu15–Lu28 | 3.405 | 2 | 0.108 | 1.70 | 1.70 |
| Lu18–Lu28 | 3.405 | 2 | 0.109 | 1.70 | 1.70 |
| Lu22–Lu7 | 3.405 | 2 | 0.123 | 1.70 | 1.70 |
| Lu14–Lu18 | 3.406 | 2 | 0.130 | 1.70 | 1.70 |
| Lu29–Lu9 | 3.406 | 2 | 0.122 | 1.70 | 1.70 |
| Lu10–Lu36 | 3.408 | 2 | 0.109 | 1.70 | 1.70 |
| Lu13–Lu20 | 3.408 | 2 | 0.131 | 1.70 | 1.70 |
| Lu5–Lu7 | 3.409 | 2 | 0.123 | 1.70 | 1.70 |
| Lu17–Lu30 | 3.409 | 2 | 0.131 | 1.70 | 1.70 |
| Lu26–Lu29 | 3.409 | 2 | 0.122 | 1.70 | 1.70 |
| Lu28–Lu32 | 3.409 | 2 | 0.108 | 1.70 | 1.70 |
| Lu32–Lu8 | 3.410 | 2 | 0.137 | 1.71 | 1.71 |
| Lu1–Lu25 | 3.412 | 2 | 0.109 | 1.71 | 1.71 |
| Lu10–Lu16 | 3.412 | 2 | 0.130 | 1.71 | 1.71 |
| Lu12–Lu16 | 3.413 | 2 | 0.122 | 1.71 | 1.71 |
| Lu14–Lu35 | 3.413 | 2 | 0.137 | 1.71 | 1.71 |
| Lu15–Lu8 | 3.414 | 2 | 0.130 | 1.71 | 1.71 |
| Lu11–Lu14 | 3.416 | 2 | 0.108 | 1.71 | 1.71 |
| Lu25–Lu32 | 3.416 | 2 | 0.130 | 1.71 | 1.71 |
| Lu1–Lu5 | 3.417 | 2 | 0.107 | 1.71 | 1.71 |
| Lu1–Lu8 | 3.418 | 2 | 0.107 | 1.71 | 1.71 |
| Lu3–Lu36 | 3.418 | 2 | 0.108 | 1.71 | 1.71 |
| Lu12–Lu9 | 3.418 | 2 | 0.122 | 1.71 | 1.71 |
| Lu13–Lu3 | 3.418 | 2 | 0.130 | 1.71 | 1.71 |
| Lu15–Lu25 | 3.418 | 2 | 0.122 | 1.71 | 1.71 |
| Lu18–Lu31 | 3.418 | 2 | 0.121 | 1.71 | 1.71 |
| Lu12–Lu26 | 3.419 | 2 | 0.121 | 1.71 | 1.71 |
| Lu27–Lu36 | 3.419 | 2 | 0.109 | 1.71 | 1.71 |
| Lu30–Lu34 | 3.419 | 2 | 0.130 | 1.71 | 1.71 |
| Lu1–Lu22 | 3.420 | 2 | 0.106 | 1.71 | 1.71 |
| Lu11–Lu34 | 3.422 | 2 | 0.108 | 1.71 | 1.71 |
| Lu16–Lu29 | 3.423 | 2 | 0.121 | 1.71 | 1.71 |
| Lu20–Lu30 | 3.423 | 2 | 0.119 | 1.71 | 1.71 |
| Lu13–Lu17 | 3.425 | 2 | 0.120 | 1.71 | 1.71 |
| Lu27–Lu33 | 3.425 | 2 | 0.120 | 1.71 | 1.71 |
| Lu31–Lu35 | 3.427 | 2 | 0.129 | 1.71 | 1.71 |
| Lu20–Lu36 | 3.428 | 2 | 0.109 | 1.71 | 1.71 |
| Lu3–Lu30 | 3.431 | 2 | 0.119 | 1.72 | 1.72 |
| Lu11–Lu17 | 3.431 | 2 | 0.108 | 1.72 | 1.72 |
| Lu13–Lu34 | 3.433 | 2 | 0.119 | 1.72 | 1.72 |
| Lu10–Lu33 | 3.435 | 2 | 0.120 | 1.72 | 1.72 |
| Lu19–Lu7 | 3.454 | 2 | 0.114 | 1.73 | 1.73 |
| Lu2–Lu7 | 3.457 | 2 | 0.114 | 1.73 | 1.73 |
| Lu19–Lu24 | 3.466 | 2 | 0.111 | 1.73 | 1.73 |
| Lu2–Lu24 | 3.467 | 2 | 0.111 | 1.73 | 1.73 |
| Lu21–Lu6 | 3.484 | 2 | 0.110 | 1.74 | 1.74 |
| Lu4–Lu6 | 3.486 | 2 | 0.110 | 1.71 | 1.78 |
| Lu21–Lu23 | 3.486 | 2 | 0.110 | 1.71 | 1.78 |
| Lu23–Lu4 | 3.486 | 2 | 0.110 | 1.78 | 1.71 |

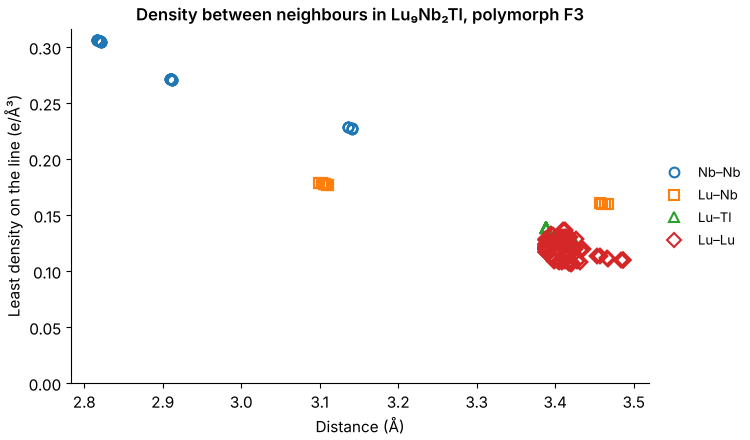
Ordering F3-361 (Pmm2). The least electron density on the straight line between each pair of neighbours, against their distance.

This is the density in e/Å³ along the densest contact of each pair of elements, against the share of the way from the first atom to the second.

| Share | Nb–Nb, 2.82 Å | Lu–Nb, 3.10 Å | Lu–Tl, 3.39 Å | Lu–Lu, 3.41 Å |
| --- | --- | --- | --- | --- |
| 0.15 | 9.27 | 14.9 | 10.7 | 10.4 |
| 0.20 | 4.97 | 5.25 | 3.78 | 3.65 |
| 0.25 | 2.68 | 2.1 | 1.38 | 1.33 |
| 0.30 | 1.34 | 0.851 | 0.527 | 0.51 |
| 0.35 | 0.701 | 0.389 | 0.238 | 0.24 |
| 0.40 | 0.435 | 0.228 | 0.156 | 0.163 |
| 0.45 | 0.334 | 0.183 | 0.139 | 0.141 |
| 0.50 | 0.306 | 0.181 | 0.149 | 0.137 |
| 0.55 | 0.331 | 0.205 | 0.18 | 0.141 |
| 0.60 | 0.429 | 0.268 | 0.243 | 0.163 |
| 0.65 | 0.689 | 0.428 | 0.379 | 0.24 |
| 0.70 | 1.32 | 0.846 | 0.706 | 0.51 |
| 0.75 | 2.65 | 1.86 | 1.63 | 1.33 |
| 0.80 | 4.94 | 3.92 | 4.51 | 3.65 |
| 0.85 | 9.25 | 7.3 | 12.9 | 10.4 |

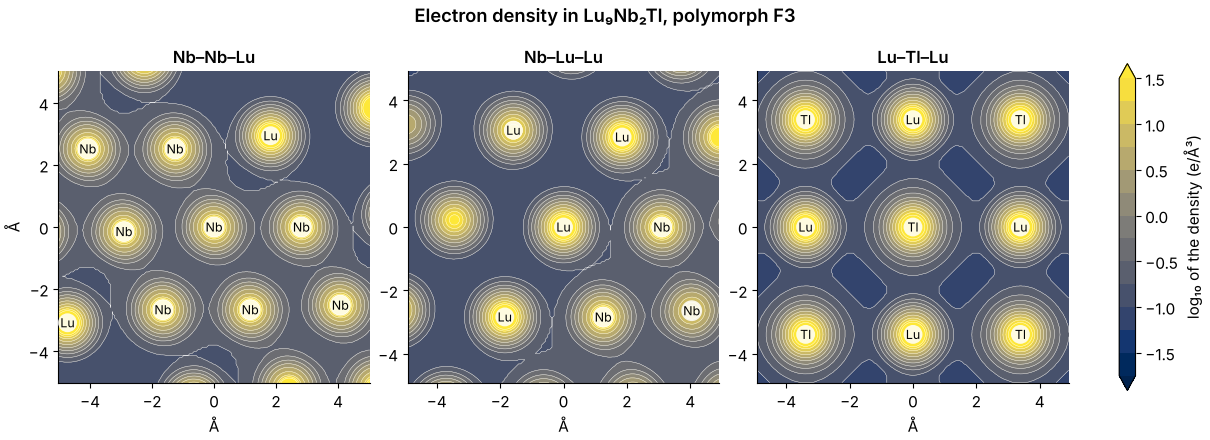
Ordering F3-361 (Pmm2). The density of all electrons in planes through Nb–Nb–Lu, Nb–Lu–Lu and Lu–Tl–Lu, with contours a quarter of a decade apart. Atoms within 0.35 Å of a plane are labelled.

The electron localisation function, ELF, is near 1 where electrons pair, 0.5 in a uniform gas, and near 0 between closed shells. It was found from the smooth valence orbitals on a grid of 30×30×336 points, so it is only qualitative near a nucleus, and means nothing inside the cores. These are its values along the same lines.

| Share | Nb–Nb | Lu–Nb | Lu–Tl | Lu–Lu |
| --- | --- | --- | --- | --- |
| 0.25 | 0.79 | 0.53 | 0.51 | 0.46 |
| 0.30 | 0.60 | 0.34 | 0.29 | 0.25 |
| 0.35 | 0.37 | 0.17 | 0.13 | 0.12 |
| 0.40 | 0.25 | 0.10 | 0.11 | 0.13 |
| 0.45 | 0.24 | 0.13 | 0.23 | 0.24 |
| 0.50 | 0.25 | 0.19 | 0.39 | 0.32 |
| 0.55 | 0.23 | 0.19 | 0.44 | 0.24 |
| 0.60 | 0.23 | 0.18 | 0.38 | 0.13 |
| 0.65 | 0.34 | 0.25 | 0.36 | 0.12 |
| 0.70 | 0.58 | 0.46 | 0.39 | 0.25 |
| 0.75 | 0.78 | 0.72 | 0.31 | 0.46 |

| Pair | Mean ELF where the density is least |
| --- | --- |
| Nb–Nb | 0.26 |
| Lu–Nb | 0.19 |
| Lu–Tl | 0.20 |
| Lu–Lu | 0.23 |

Its maxima above 0.6 that lie over 0.45 Å from every nucleus mark bonding pairs, lone pairs, or the closed outer shell of an anion or a cation. One this close to a heavy atom can lie inside its core. In a void with almost no density the function is unreliable. This is the highest beside each site.

| Nearest site | ELF | Fractional position | Distance (Å) | Next nearest | Its distance (Å) |
| --- | --- | --- | --- | --- | --- |
| Nb6 | 0.85 | 0.900 0.000 0.991 | 0.58 | Nb3 | 2.33 |
| Nb2 | 0.85 | 0.500 0.400 0.991 | 0.58 | Nb3 | 2.33 |
| Nb7 | 0.85 | 0.000 0.400 0.012 | 0.52 | Nb6 | 2.41 |
| Nb3 | 0.85 | 0.600 0.000 0.012 | 0.51 | Nb6 | 2.41 |
| Nb5 | 0.84 | 0.900 0.000 0.048 | 0.56 | Lu2 | 2.55 |
| Nb1 | 0.84 | 0.500 0.400 0.048 | 0.56 | Lu2 | 2.55 |
| Nb4 | 0.84 | 0.500 0.100 0.952 | 0.57 | Lu4 | 2.54 |
| Nb8 | 0.84 | 0.100 0.500 0.952 | 0.58 | Lu4 | 2.53 |
| Lu36 | 0.80 | 0.000 0.000 0.616 | 2.15 | Lu3 | 2.41 |
| Lu11 | 0.80 | 0.500 0.500 0.515 | 2.07 | Lu34 | 2.42 |
| Lu1 | 0.79 | 0.500 0.500 0.173 | 2.17 | Lu22 | 2.41 |
| Lu6 | 0.78 | 0.000 0.000 0.878 | 2.40 | Lu23 | 2.40 |
| Lu23 | 0.77 | 0.500 0.500 0.878 | 2.40 | Lu6 | 2.40 |
| Lu28 | 0.77 | 0.000 0.500 0.307 | 2.10 | Lu15 | 2.42 |
| Lu7 | 0.76 | 0.000 0.500 0.122 | 2.40 | Lu24 | 2.40 |
| Lu24 | 0.76 | 0.500 0.000 0.122 | 2.40 | Lu7 | 2.40 |
| Lu26 | 0.74 | 0.000 0.000 0.789 | 2.39 | Lu12 | 2.40 |
| Lu8 | 0.74 | 0.267 0.233 0.280 | 2.03 | Lu32 | 2.05 |
| Lu35 | 0.74 | 0.767 0.233 0.411 | 1.99 | Lu14 | 2.09 |
| Lu9 | 0.74 | 0.500 0.500 0.789 | 2.39 | Lu29 | 2.40 |
| Lu16 | 0.72 | 0.000 0.500 0.744 | 2.40 | Lu33 | 2.40 |
| Lu33 | 0.72 | 0.500 0.000 0.744 | 2.40 | Lu16 | 2.40 |
| Lu17 | 0.71 | 0.500 0.000 0.565 | 2.39 | Lu30 | 2.40 |
| Lu13 | 0.71 | 0.000 0.500 0.565 | 2.40 | Lu30 | 2.40 |
| Lu29 | 0.65 | 0.767 0.733 0.765 | 2.03 | Lu33 | 2.04 |
| Lu21 | 0.61 | 0.233 0.233 0.940 | 1.87 | Nb4 | 1.96 |
| Lu19 | 0.61 | 0.233 0.267 0.060 | 1.89 | Nb5 | 1.94 |
| Lu30 | 0.60 | 0.000 0.000 0.527 | 2.16 | Lu17 | 2.41 |

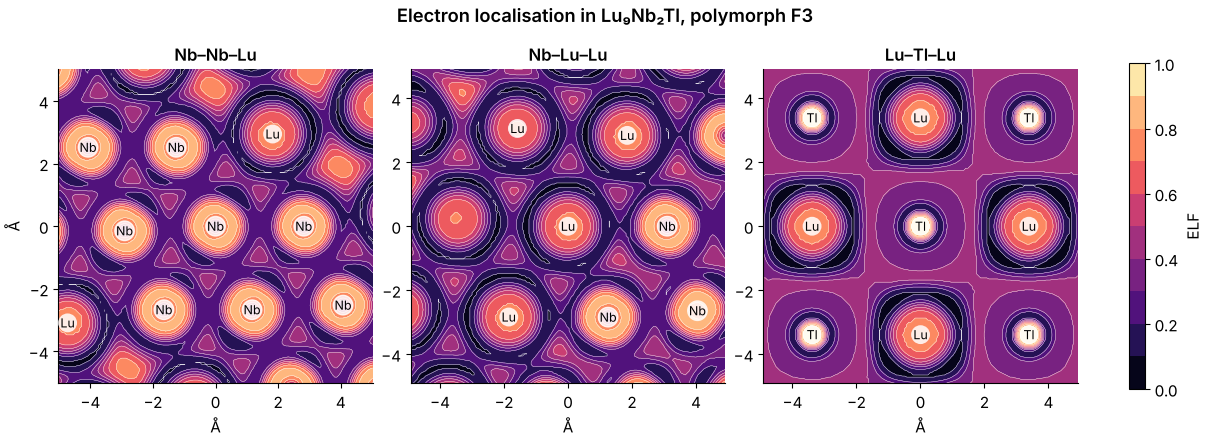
Ordering F3-361 (Pmm2). The electron localisation function of the valence electrons in planes through Nb–Nb–Lu, Nb–Lu–Lu and Lu–Tl–Lu. Atoms within 0.35 Å of a plane are labelled, and values inside their cores mean nothing. Any specks or ragged edges where the density is low are numerical noise.

VASP averages an electron's electrostatic energy in the smooth density over a small sphere round each nucleus. Between atoms of one element, a lower energy tends to bind the core electrons more tightly. It isn't a core level, which also feels exchange and correlation, and the true shape of the atom's own shells inside its sphere. So calculated core levels can split by more or less. These are VASP's values in eV, with the atoms in order of atomic number.

```
 average (electrostatic) potential at core
       1-110.7502       2-110.7131       3-110.7145       4-110.7494       5-110.7463
       6-110.7130       7-110.7151       8-110.7493       9 -40.5447      10 -39.5541
      11 -40.1486      12 -39.5620      13 -40.0407      14 -39.9626      15 -39.8901
      16 -39.9510      17 -39.8251      18 -40.1028      19 -40.5300      20 -39.9077
      21 -39.7684      22 -39.9514      23 -40.0112      24 -39.7751      25 -40.1375
      26 -40.0060      27 -39.5528      28 -40.1417      29 -39.5616      30 -40.0471
      31 -39.9616      32 -39.8495      33 -40.0105      34 -39.8234      35 -40.0982
      36 -40.5086      37 -39.9078      38 -39.7677      39 -40.0104      40 -39.9445
      41 -39.8218      42 -40.1481      43 -39.9462      44 -40.5358      45 -55.4876
      46 -55.5286      47 -55.5052      48 -55.5048
```

| Site | Energy at the core (eV) | Below the element's mean (eV) | Madelung potential of the Bader charges (V) |
| --- | --- | --- | --- |
| Lu1 | -40.545 | +0.56 | -4.58 |
| Lu2 | -39.554 | -0.43 | -6.06 |
| Lu3 | -40.149 | +0.17 | -2.87 |
| Lu4 | -39.562 | -0.42 | -6.26 |
| Lu5 | -40.041 | +0.06 | -0.42 |
| Lu6 | -39.963 | -0.02 | +5.91 |
| Lu7 | -39.890 | -0.09 | +5.03 |
| Lu8 | -39.951 | -0.03 | +0.89 |
| Lu9 | -39.825 | -0.16 | +6.59 |
| Lu10 | -40.103 | +0.12 | -2.00 |
| Lu11 | -40.530 | +0.55 | -6.92 |
| Lu12 | -39.908 | -0.07 | +6.88 |
| Lu13 | -39.768 | -0.21 | +3.64 |
| Lu14 | -39.951 | -0.03 | -0.65 |
| Lu15 | -40.011 | +0.03 | -0.20 |
| Lu16 | -39.775 | -0.21 | +5.65 |
| Lu17 | -40.138 | +0.16 | -2.43 |
| Lu18 | -40.006 | +0.03 | -1.35 |
| Lu19 | -39.553 | -0.43 | -6.03 |
| Lu20 | -40.142 | +0.16 | -2.65 |
| Lu21 | -39.562 | -0.42 | -6.27 |
| Lu22 | -40.047 | +0.07 | -0.30 |
| Lu23 | -39.962 | -0.02 | +5.89 |
| Lu24 | -39.849 | -0.13 | +5.21 |
| Lu25 | -40.011 | +0.03 | -0.35 |
| Lu26 | -39.823 | -0.16 | +6.53 |
| Lu27 | -40.098 | +0.12 | -1.68 |
| Lu28 | -40.509 | +0.53 | -4.07 |
| Lu29 | -39.908 | -0.07 | +6.87 |
| Lu30 | -39.768 | -0.21 | +3.20 |
| Lu31 | -40.010 | +0.03 | -2.56 |
| Lu32 | -39.944 | -0.04 | +0.94 |
| Lu33 | -39.822 | -0.16 | +5.82 |
| Lu34 | -40.148 | +0.17 | -2.69 |
| Lu35 | -39.946 | -0.03 | -0.58 |
| Lu36 | -40.536 | +0.56 | -7.20 |
| Nb1 | -110.750 | +0.02 | -5.67 |
| Nb2 | -110.713 | -0.02 | -16.51 |
| Nb3 | -110.715 | -0.02 | -16.52 |
| Nb4 | -110.749 | +0.02 | -5.53 |
| Nb5 | -110.746 | +0.01 | -5.59 |
| Nb6 | -110.713 | -0.02 | -16.51 |
| Nb7 | -110.715 | -0.02 | -16.53 |
| Nb8 | -110.749 | +0.02 | -5.59 |
| Tl1 | -55.488 | -0.02 | +13.49 |
| Tl2 | -55.529 | +0.02 | +10.03 |
| Tl3 | -55.505 | 0.00 | +12.94 |
| Tl4 | -55.505 | 0.00 | +10.47 |

The Madelung potentials are Ewald sums over point charges at the other nuclei. A higher one binds electrons more tightly, but it leaves out the atom's own charge and the shapes of its neighbours, so it need not follow small shifts. Their energy, E = ½ Σ qV, is -1.20 eV per atom with the Bader charges.

### Means over the orderings

The weights are scaled to add to one: 0.774, 0.208 and 0.019. The spread is the weighted standard deviation.

| Element | Bader charge (e) | Spread between orderings (e) | Volume (Å³) |
| --- | --- | --- | --- |
| Lu | +0.330 | 0.004 | 25.63 |
| Nb | -0.309 | 0.008 | 20.75 |
| Tl | -2.100 | 0.014 | 40.14 |

| Pair | Distance (Å) | Least density (e/Å³) | Orderings that have it |
| --- | --- | --- | --- |
| Nb–Nb | 2.978 | 0.269 | F3-1 (Pmm2), F3-153 (Pmm2) and F3-361 (Pmm2) |
| Lu–Nb | 3.168 | 0.178 | F3-1 (Pmm2), F3-153 (Pmm2) and F3-361 (Pmm2) |
| Lu–Tl | 3.387 | 0.135 | F3-1 (Pmm2), F3-153 (Pmm2) and F3-361 (Pmm2) |
| Lu–Lu | 3.410 | 0.120 | F3-1 (Pmm2), F3-153 (Pmm2) and F3-361 (Pmm2) |

Maxima of the density away from the nuclei hold 0.021 electrons per atom, which are counted for no atom.

